# Simulated properties of La2Cr5O18, polymorph S2 (part 2 of 2)

The nominal charges in La2Cr5O18 are La +3, Cr +6 and O -2. A structure search gave the polymorphs and their orderings their names. “The learned potential” is the interatomic potential of that search. PET-MAD and PET-OMat are open learned potentials, and are named wherever they're used. These logs supplement a report on the compound, whose other calculations supply the inputs that aren't derived here.

S2, an ordered state, as relaxed in r²SCAN+rVV10 with no U, in fractional coordinates:
Cm; a 12.793, b 12.456, c 5.123, α 90.0, β 112.4, γ 90.0
La 4b 0.883 0.695 0.175
Cr 4b 0.212 0.627 0.529
Cr 4b 0.052 0.871 0.832
Cr 2a 0.827 0.500 0.556
O 4b 0.078 0.371 0.474
O 4b 0.683 0.638 0.886
O 4b 0.880 0.613 0.727
O 4b 0.286 0.349 0.857
O 4b 0.975 0.159 0.510
O 2a 0.694 0.500 0.460
O 4b 0.240 0.286 0.336
O 4b 0.023 0.790 0.039
O 2a 0.246 0.500 0.440
O 2a 0.516 0.500 0.897
O 2a 0.858 0.500 0.265
La has 8 O at 2.46–2.53 Å; Cr has 4 O at 1.58–1.75 Å.
By those neighbours, the La polyhedra share corners with one another and form isolated groups; the Cr polyhedra share corners with one another and form isolated groups. All the bonds between cations and anions together form a three-dimensional network.

A calculation below may use another cell or other axes, or relax the structure again.

## Dopants and hydrogen in polymorph S2 of La₂Cr₅O₁₈

### The set-up

A dopant is useful if it takes a site as an ion of another charge, and leaves its spare electron or hole in a band. For each of the crystal's ions, the ion of one charge more or less that is nearest to it in tabulated radius, from a list of common dopants, was tried where one was near enough. Hydrogen, which gets into most crystals, was put between the sites.

The supercell of 75 atoms, the settings of VASP's r²SCAN+rVV10, the formation energy and the crystal's chemical potentials are those of the native point defects. There the perfect cell's energy was −879.3450 eV, and HSE06's band edges gave E_v = −0.074 eV and a gap of 3.58 eV.

### The dopants' chemical potentials

Each dopant is as rich as it can be without forming its pure element, or one of a few of its binaries with the crystal's elements. Its other compounds weren't calculated, and any that form first would raise its formation energy, so these values favour dissolving it. The transition levels don't depend on that. A substitute was tried ionised and neutral, and with one more carrier if the neutral one kept its first, since two carriers together can be cheaper than one.

VASP's last line for each pure dopant is this, with the cell that it's for.

```
Ca1     1 F= -.67510948E+01 E0= -.67486531E+01  d E =-.488345E-02
N8      1 F= -.71353963E+02 E0= -.71353963E+02  d E =-.110970E-37
F4      1 F= -.11426469E+02 E0= -.11426469E+02  d E =-.148604E-58
Nb1     1 F= -.24539908E+02 E0= -.24535747E+02  d E =-.832239E-02
H2      1 F= -.68199768E+01 E0= -.68199768E+01  d E =-.303716E-40
```

So for each atom they have −6.7487 eV for Ca, −8.9192 eV for N, −2.8566 eV for F, −24.5357 eV for Nb and −3.4100 eV for H.

For the binaries it printed these.

```
Ca1O1       1 F= -.19049449E+02 E0= -.19049449E+02  d E =-.453446E-72
La1N1       1 F= -.41726149E+02 E0= -.41726149E+02  d E =-.140225E-11
Cr2N4       1 F= -.68055886E+02 E0= -.68055886E+02  d E =-.672029E-44
Cr1N1       1 F= -.25357847E+02 E0= -.25356076E+02  d E =-.354206E-02  mag=     2.9224
Cr6N3       1 F= -.11865790E+03 E0= -.11864139E+03  d E =-.330300E-01  mag=     6.5351
La6F18      1 F= -.33774321E+03 E0= -.33774321E+03  d E =-.498190E-26
Cr1F6       1 F= -.46412929E+02 E0= -.46412929E+02  d E =-.135726E-17
Cr2F6       1 F= -.71466095E+02 E0= -.71466095E+02  d E =-.655053E-20  mag=     6.0000
Cr4F10      1 F= -.12841006E+03 E0= -.12841006E+03  d E =-.933994E-39  mag=    13.9999
Nb4O10      1 F= -.19434357E+03 E0= -.19434357E+03  d E =-.700068E-46
La1H3       1 F= -.42615946E+02 E0= -.42615946E+02  d E =-.188348E-09
La4H10      1 F= -.16271926E+03 E0= -.16271382E+03  d E =-.108653E-01
La1H2       1 F= -.38651647E+02 E0= -.38649318E+02  d E =-.465944E-02
H8O4        1 F= -.62948290E+02 E0= -.62948290E+02  d E =-.252771E-42
```

A binary D_m X_n with a formation energy ΔH from the pure elements allows at most Δμ(D) = (ΔH − n Δμ(X))/m.

| Binary | ΔH (eV for its formula) | Most Δμ of the dopant, O-rich (eV) | Most Δμ of the dopant, O-poor (eV) |
|---|---|---|---|
| CaO | −6.62 | −6.62 | −6.48 |
| LaN | −3.26 | 8.18 | 7.77 |
| CrN₂ | −1.66 | 2.80 | 2.62 |
| CrN | −1.91 | 5.36 | 4.99 |
| Cr₂N | −1.56 | 12.96 | 12.23 |
| LaF₃ | −18.18 | −2.25 | −2.38 |
| CrF₆ | −14.74 | −1.25 | −1.31 |
| CrF₃ | −12.63 | −1.79 | −1.91 |
| Cr₂F₅ | −20.86 | −1.27 | −1.41 |
| Nb₂O₅ | −19.72 | −9.86 | −9.50 |
| LaH₃ | −2.84 | 2.87 | 2.73 |
| La₂H₅ | −5.22 | 3.53 | 3.37 |
| LaH₂ | −2.28 | 4.58 | 4.38 |
| H₂O | −3.24 | −1.62 | −1.55 |

The lowest limit counts, and the pure element's is 0.

| Dopant | Δμ, O-rich (eV) | Δμ, O-poor (eV) |
|---|---|---|
| Ca | −6.62, by CaO | −6.48, by CaO |
| N | 0.00, by N | 0.00, by N |
| F | −2.25, by LaF₃ | −2.38, by LaF₃ |
| Nb | −9.86, by Nb₂O₅ | −9.50, by Nb₂O₅ |
| H | −1.62, by H₂O | −1.55, by H₂O |

### Choosing each dopant's site

Each was first relaxed on every distinct site, neutral, in the potential PET-MAD, which returned these energies in eV. A star marks a relaxation that hadn't ended. An element's distinct sites are numbered, and so are the voids between the atoms, the widest first.

| Dopant | Sites |
|---|---|
| Ca-on-La substitute | La1 −651.946 |
| N-on-O substitute | O1 −657.346; O2 −657.330; O3 −657.089; O4 −657.416; O5 −657.340; O6 −657.188; O7 −657.422; O8 −657.347; O9 −657.634; O10 −657.532; O11 −657.095 |
| F-on-O substitute | O1 −655.806; O2 −655.890; O3 −655.923; O4 −655.821; O5 −655.880; O6 −656.193; O7 −655.792; O8 −655.850; O9 −655.021; O10 −655.128; O11 −655.776 |
| Nb-on-Cr substitute | Cr1 −660.148; Cr2 −660.134; Cr3 −659.203 |
| H interstitial | void 1 −658.641*; void 2 −658.922*; void 3 −659.040*; void 4 −662.510*; void 5 −658.772*; void 6 −662.646; void 7 −661.746*; void 8 −662.641 |

Together these 34 relaxations took 2 min of wall time on 60 CPU cores.

### The dopants, one by one

Each cell's orbitals, correction and error bar are found as for the native defects.

#### The Ca-on-La substitute, on site La1

##### Charge +1, with two parallel spins

VASP printed this energy after each step of the relaxation, in eV, and then these last iterations.

```
   1 F= -.85249551E+03 E0= -.85249036E+03  d E =-.103045E-01  mag=     2.0000
   1 F= -.85236703E+03 E0= -.85236505E+03  d E =-.852367E+03  mag=     2.0000
   2 F= -.85255943E+03 E0= -.85255795E+03  d E =-.852559E+03  mag=     2.0000
   3 F= -.85256303E+03 E0= -.85256303E+03  d E =-.852563E+03  mag=     2.0000
   4 F= -.85262517E+03 E0= -.85262517E+03  d E =-.852625E+03  mag=     2.0000
   5 F= -.85265200E+03 E0= -.85265200E+03  d E =-.852652E+03  mag=     2.0000
   6 F= -.85266134E+03 E0= -.85266134E+03  d E =-.852661E+03  mag=     2.0000
   7 F= -.85267461E+03 E0= -.85267461E+03  d E =-.852675E+03  mag=     2.0000
   8 F= -.85268204E+03 E0= -.85268204E+03  d E =-.852682E+03  mag=     2.0000
   9 F= -.85268772E+03 E0= -.85268772E+03  d E =-.852688E+03  mag=     2.0000
  10 F= -.85268783E+03 E0= -.85268783E+03  d E =-.852688E+03  mag=     2.0000
  11 F= -.85269634E+03 E0= -.85269634E+03  d E =-.852696E+03  mag=     2.0000
  12 F= -.85270550E+03 E0= -.85270550E+03  d E =-.852706E+03  mag=     2.0000
  13 F= -.85271423E+03 E0= -.85271423E+03  d E =-.852714E+03  mag=     2.0000
  14 F= -.85271124E+03 E0= -.85271124E+03  d E =-.852711E+03  mag=     2.0000
  15 F= -.85272123E+03 E0= -.85272123E+03  d E =-.852721E+03  mag=     2.0000
  16 F= -.85271747E+03 E0= -.85271747E+03  d E =-.852717E+03  mag=     2.0000
  17 F= -.85272409E+03 E0= -.85272409E+03  d E =-.852724E+03  mag=     2.0000
  18 F= -.85271372E+03 E0= -.85271372E+03  d E =-.852714E+03  mag=     2.0000
  19 F= -.85272546E+03 E0= -.85272546E+03  d E =-.852725E+03  mag=     2.0000
  20 F= -.85271702E+03 E0= -.85271702E+03  d E =-.852717E+03  mag=     2.0000
  21 F= -.85271280E+03 E0= -.85271280E+03  d E =-.852713E+03  mag=     2.0000
  22 F= -.85271001E+03 E0= -.85271001E+03  d E =-.852710E+03  mag=     2.0000
   1 F= -.85271399E+03 E0= -.85271399E+03  d E =-.200710E-94  mag=     2.0000

       N       E                     dE             d eps       ncg     rms          rms(c)
...
DAV:   7    -0.852714244793E+03   -0.41328E-03   -0.55599E-03  1384   0.142E-01    0.577E-02
DAV:   8    -0.852713862325E+03    0.38247E-03   -0.38437E-03  1248   0.129E-01    0.313E-02
DAV:   9    -0.852714201761E+03   -0.33944E-03   -0.38618E-03  1224   0.121E-01    0.467E-02
DAV:  10    -0.852714096046E+03    0.10571E-03   -0.64881E-03  1240   0.154E-01    0.377E-02
DAV:  11    -0.852713939163E+03    0.15688E-03   -0.34747E-03  1208   0.116E-01    0.186E-02
DAV:  12    -0.852713991797E+03   -0.52635E-04   -0.12728E-03  1064   0.829E-02
   1 F= -.85271399E+03 E0= -.85271399E+03  d E =-.200710E-94  mag=     2.0000

  free  energy   TOTEN  =      -852.71399180 eV
  energy  without entropy=     -852.71399180  energy(sigma->0) =     -852.71399180
```

It has 2 holes more than the nominal charges would give. It started from the neutral state's atoms. In 24 steps F fell by 0.22 eV, E0 ended at −852.7140 eV, and the largest force ended at 0.447 eV/Å. The cell's moment was held at 2.00 μB. The relaxation and the second sampling of k took 81 min of wall time on 16 CPU cores.

Its atoms are O 1 to 54, Ca 55, Cr 56 to 70 and La 71 to 75. These are the relaxed atoms nearest to the defect, and any others that moved far or hold much spin, with the moments that VASP found in their spheres.

| Atom | From the defect (Å) | Offset x, y, z (Å) | Moved (Å) | Moment (μB) |
|---|---|---|---|---|
| Ca55 (the defect's) | 0.00 | 0.00 0.00 0.00 | 0.21 | 0.00 |
| O46 | 2.34 | −2.01 1.09 0.52 | 0.12 | 0.00 |
| O52 | 2.37 | −0.39 1.60 −1.70 | 0.10 | 0.00 |
| O22 | 2.40 | 0.74 1.75 1.47 | 0.08 | 0.00 |
| O9 | 2.45 | 2.16 0.79 −0.86 | 0.16 | 0.01 |
| O51 | 2.50 | −1.83 −0.96 −1.42 | 0.07 | 0.00 |
| O3 | 2.52 | −0.94 −1.10 2.06 | 0.19 | 0.09 |
| O54 | 2.56 | 0.65 −2.41 −0.53 | 0.24 | 0.10 |
| O2 | 2.57 | 1.90 −0.89 1.49 | 0.21 | 0.30 |
| O39 | 3.43 | 0.98 −1.38 −2.98 | 0.40 | 0.09 |
| Cr70 | 3.50 | 1.49 −2.51 −1.94 | 0.15 | −0.14 |
| Cr60 | 3.71 | −0.41 −2.48 2.72 | 0.22 | −0.11 |
| Cr57 | 3.76 | −2.76 2.04 1.54 | 0.05 | 0.00 |
| Cr63 | 3.77 | 1.04 2.01 3.01 | 0.06 | 0.00 |
| O8 | 4.01 | 1.22 −2.29 3.06 | 0.45 | 0.47 |
| O44 | 4.10 | 3.10 −2.17 −1.60 | 0.49 | 0.52 |
| O13 | 4.28 | −0.68 −3.81 1.82 | 0.35 | −0.01 |
| O38 | 5.25 | 3.93 −0.96 −3.34 | 0.11 | 0.22 |

VASP's levels round the last filled one were these, in eV.

```
 spin component 1
 k-point     1 :       0.2300   -0.2300   -0.2500
  band No.  band energies     occupation
    295       0.2097      1.00000
    296       0.2703      1.00000
    297       0.3036      1.00000
    298       0.3579      1.00000
    299       0.3906      1.00000
    300       0.4225      1.00000
    301       2.8939      0.00000
    302       2.9755      0.00000
    303       3.0118      0.00000
    304       3.1073      0.00000
    305       3.1487      0.00000
    306       3.1730      0.00000
 spin component 2
 k-point     1 :       0.2300   -0.2300   -0.2500
  band No.  band energies     occupation
    293       0.2223      1.00000
    294       0.2947      1.00000
    295       0.3078      1.00000
    296       0.3642      1.00000
    297       0.4005      1.00000
    298       0.4297      1.00000
    299       1.1129      0.00000
    300       1.2110      0.00000
    301       2.9053      0.00000
    302       2.9696      0.00000
    303       3.0162      0.00000
    304       3.1105      0.00000
```

The mean potential at the atoms differs from the perfect cell's so that +0.276 eV is added to each, and the perfect cell's highest filled level, 0.570 eV, is taken away. The shares are from VASP's projections on the atoms.

| Spin | Band | Level (eV) | Filling | Atoms spanned | Largest shares |
|---|---|---|---|---|---|
| up | 300 | 0.13 | 1.00 | 11.5 | O24 14%, O26 12%, O28 12% |
| up | 301 | 2.60 | 0.00 | 11.4 | Cr64 22%, Cr62 15%, Cr68 6% |
| down | 297 | 0.11 | 1.00 | 14 | O36 17%, O26 15%, O31 7% |
| down | 298 | 0.14 | 1.00 | 11.9 | O24 14%, O26 12%, O28 12% |
| down | 299 | 0.82 | 0.00 | 5.2 | O44 36%, O38 16%, O54 11% |
| down | 300 | 0.92 | 0.00 | 5.9 | O8 30%, O2 20%, O3 10% |

VASP's potentials at the atoms were these, in eV.

```
       1 -76.8684       2 -77.5881       3 -77.4058       4 -76.9409       5 -76.9823
       6 -77.1410       7 -77.2298       8 -77.4939       9 -76.9828      10 -77.2361
      11 -77.0373      12 -77.5529      13 -77.1084      14 -77.3522      15 -76.9643
      16 -76.9190      17 -77.6717      18 -77.4474      19 -76.9331      20 -77.1212
      21 -76.5962      22 -77.0457      23 -77.0484      24 -76.8915      25 -77.3829
      26 -76.7647      27 -77.0591      28 -76.9609      29 -77.0902      30 -77.1237
      31 -76.6710      32 -77.4101      33 -77.0190      34 -77.2125      35 -77.4223
      36 -76.6589      37 -77.0877      38 -77.4418      39 -77.4633      40 -77.0889
      41 -76.8980      42 -76.9363      43 -77.0402      44 -77.5875      45 -77.1890
      46 -77.0687      47 -77.0346      48 -77.3404      49 -77.1307      50 -77.4111
      51 -76.9431      52 -76.9286      53 -77.4900      54 -77.4899      55 -49.6618
      56-161.8136      57-161.7441      58-161.7601      59-162.0123      60-161.9702
      61-161.8919      62-161.9720      63-161.8253      64-162.1152      65-161.4236
      66-161.7712      67-161.7259      68-161.9393      69-161.9166      70-162.0212
      71-106.4218      72-106.4436      73-106.4084      74-106.5035      75-106.5313
```

The point-charge model gives +0.204 eV for the images. Beyond 5.72 Å the 23 far atoms' potentials differ from the model's by +0.282 V, with a scatter of 0.104 V. So E_corr = 0.204 − (+1)(0.282) = −0.078 eV.

E_defect − E_perfect = −852.7140 − (−879.3450) = 26.631 eV.

With the second sampling of k the same atoms gave this.

```
   1 F= -.85267933E+03 E0= -.85267933E+03  d E =-.156724E-26  mag=     2.0000
```

There the difference is −852.6793 − (−879.2980) = 26.619 eV. The error bar is √(0.012² + 0.104² + 0.018²), which is rounded to 0.11 eV.

Against the pure elements, with E_F = 0, E_f = 26.631 + (−0.078) + (−29.546) − (−6.749) + (+1)(−0.074) = 3.68 ± 0.11 eV. It becomes 3.68 + (−11.44) − (−6.62) = −1.13 eV when O-rich and 3.68 + (−11.04) − (−6.48) = −0.88 eV when O-poor.

##### Charge +1, another start

VASP printed this energy after each step of the relaxation, in eV, and then these last iterations.

```
   1 F= -.85212512E+03 E0= -.85211536E+03  d E =-.195120E-01
   1 F= -.85200833E+03 E0= -.85200034E+03  d E =-.852008E+03
   2 F= -.85217125E+03 E0= -.85216209E+03  d E =-.852171E+03
   3 F= -.85213974E+03 E0= -.85213174E+03  d E =-.852140E+03
   4 F= -.85218855E+03 E0= -.85218042E+03  d E =-.852189E+03
   5 F= -.85218192E+03 E0= -.85217378E+03  d E =-.852182E+03
   6 F= -.85219367E+03 E0= -.85218545E+03  d E =-.852194E+03
   7 F= -.85218430E+03 E0= -.85217572E+03  d E =-.852184E+03
   8 F= -.85220073E+03 E0= -.85219225E+03  d E =-.852201E+03
   9 F= -.85219313E+03 E0= -.85218444E+03  d E =-.852193E+03
  10 F= -.85221135E+03 E0= -.85220233E+03  d E =-.852211E+03
  11 F= -.85220191E+03 E0= -.85219214E+03  d E =-.852202E+03
  12 F= -.85222311E+03 E0= -.85221293E+03  d E =-.852223E+03
  13 F= -.85219952E+03 E0= -.85218928E+03  d E =-.852200E+03
  14 F= -.85222983E+03 E0= -.85221956E+03  d E =-.852230E+03
  15 F= -.85222578E+03 E0= -.85221510E+03  d E =-.852226E+03
  16 F= -.85223451E+03 E0= -.85222392E+03  d E =-.852235E+03
  17 F= -.85222769E+03 E0= -.85221716E+03  d E =-.852228E+03
  18 F= -.85223856E+03 E0= -.85222799E+03  d E =-.852239E+03
  19 F= -.85223407E+03 E0= -.85222308E+03  d E =-.852234E+03
  20 F= -.85224136E+03 E0= -.85223059E+03  d E =-.852241E+03
  21 F= -.85223823E+03 E0= -.85222732E+03  d E =-.852238E+03
  22 F= -.85224420E+03 E0= -.85223345E+03  d E =-.852244E+03
  23 F= -.85223954E+03 E0= -.85222838E+03  d E =-.852240E+03
  24 F= -.85224626E+03 E0= -.85223521E+03  d E =-.852246E+03
  25 F= -.85224358E+03 E0= -.85223273E+03  d E =-.852244E+03
  26 F= -.85224786E+03 E0= -.85223681E+03  d E =-.852248E+03
   1 F= -.85224627E+03 E0= -.85223516E+03  d E =-.222226E-01

       N       E                     dE             d eps       ncg     rms          rms(c)
...
DAV:  13    -0.852247212163E+03   -0.25911E-02   -0.30748E-02   960   0.297E-01    0.685E-01
DAV:  14    -0.852246771601E+03    0.44056E-03   -0.10752E-02   952   0.286E-01    0.468E-01
DAV:  15    -0.852245950842E+03    0.82076E-03   -0.11493E-02   960   0.259E-01    0.182E-01
DAV:  16    -0.852246509933E+03   -0.55909E-03   -0.27513E-03   712   0.139E-01    0.319E-01
DAV:  17    -0.852246238413E+03    0.27152E-03   -0.10147E-03   416   0.999E-02    0.156E-01
DAV:  18    -0.852246274798E+03   -0.36385E-04   -0.88497E-04   360   0.927E-02
   1 F= -.85224627E+03 E0= -.85223516E+03  d E =-.222226E-01

  free  energy   TOTEN  =      -852.24627480 eV
  energy  without entropy=     -852.22405222  energy(sigma->0) =     -852.23516351
```

It started from the neutral state's atoms. In 28 steps F fell by 0.12 eV, E0 ended at −852.2352 eV, and the largest force ended at 0.183 eV/Å. Its electrons are even in number, and this run had no unpaired spins. The relaxation and the second sampling of k took 35 min of wall time on 16 CPU cores.

Its atoms are O 1 to 54, Ca 55, Cr 56 to 70 and La 71 to 75. These are the relaxed atoms nearest to the defect, and any others that moved far.

| Atom | From the defect (Å) | Offset x, y, z (Å) | Moved (Å) |
|---|---|---|---|
| Ca55 (the defect's) | 0.00 | 0.00 0.00 0.00 | 0.17 |
| O46 | 2.36 | −2.01 1.13 0.53 | 0.05 |
| O52 | 2.43 | −0.43 1.70 −1.68 | 0.05 |
| O22 | 2.43 | 0.75 1.84 1.39 | 0.10 |
| O9 | 2.46 | 2.08 0.87 −0.98 | 0.22 |
| O54 | 2.46 | 0.55 −2.33 −0.58 | 0.20 |
| O3 | 2.47 | −0.88 −1.02 2.07 | 0.15 |
| O2 | 2.52 | 2.02 −0.73 1.32 | 0.09 |
| O51 | 2.52 | −1.86 −0.82 −1.48 | 0.11 |
| Cr70 | 3.49 | 1.49 −2.47 −1.96 | 0.07 |
| O39 | 3.52 | 1.09 −1.33 −3.07 | 0.40 |
| Cr60 | 3.71 | −0.41 −2.43 2.77 | 0.11 |
| Cr63 | 3.78 | 1.03 2.13 2.95 | 0.06 |
| Cr57 | 3.81 | −2.76 2.15 1.50 | 0.05 |

VASP's levels round the last filled one were these, in eV.

```
 k-point     1 :       0.2300   -0.2300   -0.2500
  band No.  band energies     occupation
    294       0.2030      2.00000
    295       0.2233      2.00000
    296       0.2469      1.99997
    297       0.2594      1.99909
    298       0.2804      1.93273
    299       0.2988      1.40501
    300       0.3125      0.66320
    301       2.8864      0.00000
    302       2.9699      0.00000
    303       3.0165      0.00000
    304       3.0887      0.00000
    305       3.1065      0.00000
```

The mean potential at the atoms differs from the perfect cell's so that +0.293 eV is added to each, and the perfect cell's highest filled level, 0.570 eV, is taken away. The shares are from VASP's projections on the atoms.

| Band | Level (eV) | Filling | Atoms spanned | Largest shares |
|---|---|---|---|---|
| 299 | 0.02 | 0.70 | 19.3 | O44 14%, O54 9%, O8 7% |
| 300 | 0.04 | 0.33 | 25.3 | O8 9%, O2 9%, O1 5% |

The orbital that holds the hole, or part of it, spans 19.3 atoms and lies near the valence band's edge, so the hole has gone to the band. Another start for this charge left no carrier in a band, and that one counts as the defect's own state. Its cell's energy is 0.48 eV lower than this.

##### Charge 0

VASP printed this energy after each step of the relaxation, in eV, and then these last iterations.

```
   1 F= -.85142359E+03 E0= -.85141927E+03  d E =-.865325E-02  mag=     1.0553
   1 F= -.85102298E+03 E0= -.85101768E+03  d E =-.851023E+03  mag=     0.9992
   2 F= -.85169558E+03 E0= -.85169242E+03  d E =-.851696E+03  mag=     0.9965
   3 F= -.85136006E+03 E0= -.85135573E+03  d E =-.851360E+03  mag=     1.0000
   4 F= -.85189552E+03 E0= -.85189119E+03  d E =-.851896E+03  mag=     1.0001
   5 F= -.85179521E+03 E0= -.85179081E+03  d E =-.851795E+03  mag=     1.0000
   6 F= -.85196174E+03 E0= -.85195736E+03  d E =-.851962E+03  mag=     1.0000
   7 F= -.85195138E+03 E0= -.85194979E+03  d E =-.851951E+03  mag=     1.0000
   8 F= -.85199090E+03 E0= -.85199003E+03  d E =-.851991E+03  mag=     1.0000
   9 F= -.85199284E+03 E0= -.85199284E+03  d E =-.851993E+03  mag=     1.0000
  10 F= -.85202103E+03 E0= -.85202103E+03  d E =-.852021E+03  mag=     1.0000
  11 F= -.85200862E+03 E0= -.85200862E+03  d E =-.852009E+03  mag=     1.0000
  12 F= -.85203554E+03 E0= -.85203554E+03  d E =-.852036E+03  mag=     1.0000
  13 F= -.85200561E+03 E0= -.85200561E+03  d E =-.852006E+03  mag=     1.0000
  14 F= -.85204938E+03 E0= -.85204938E+03  d E =-.852049E+03  mag=     1.0000
  15 F= -.85206392E+03 E0= -.85206392E+03  d E =-.852064E+03  mag=     1.0000
  16 F= -.85207533E+03 E0= -.85207533E+03  d E =-.852075E+03  mag=     1.0000
  17 F= -.85206846E+03 E0= -.85206846E+03  d E =-.852068E+03  mag=     1.0000
  18 F= -.85208221E+03 E0= -.85208221E+03  d E =-.852082E+03  mag=     1.0000
  19 F= -.85207130E+03 E0= -.85207130E+03  d E =-.852071E+03  mag=     1.0000
  20 F= -.85208729E+03 E0= -.85208729E+03  d E =-.852087E+03  mag=     1.0000
  21 F= -.85207318E+03 E0= -.85207318E+03  d E =-.852073E+03  mag=     1.0000
  22 F= -.85209194E+03 E0= -.85209194E+03  d E =-.852092E+03  mag=     1.0000
  23 F= -.85208344E+03 E0= -.85208344E+03  d E =-.852083E+03  mag=     1.0000
  24 F= -.85209432E+03 E0= -.85209432E+03  d E =-.852094E+03  mag=     1.0000
  25 F= -.85208328E+03 E0= -.85208328E+03  d E =-.852083E+03  mag=     1.0000
  26 F= -.85209650E+03 E0= -.85209650E+03  d E =-.852096E+03  mag=     1.0000
  27 F= -.85209051E+03 E0= -.85209051E+03  d E =-.852091E+03  mag=     1.0000
  28 F= -.85209723E+03 E0= -.85209723E+03  d E =-.852097E+03  mag=     1.0000
  29 F= -.85209219E+03 E0= -.85209219E+03  d E =-.852092E+03  mag=     1.0000
   1 F= -.85209221E+03 E0= -.85209221E+03  d E =-.200481E-76  mag=     1.0000

       N       E                     dE             d eps       ncg     rms          rms(c)
...
DAV:   3    -0.852092254903E+03   -0.12214E-03   -0.30990E-03  1368   0.152E-01    0.411E-02
DAV:   4    -0.852092716575E+03   -0.46167E-03   -0.89872E-03  1648   0.200E-01    0.624E-02
DAV:   5    -0.852092336695E+03    0.37988E-03   -0.80748E-03  1600   0.195E-01    0.482E-02
DAV:   6    -0.852092502462E+03   -0.16577E-03   -0.80051E-03  1592   0.190E-01    0.528E-02
DAV:   7    -0.852092151532E+03    0.35093E-03   -0.49130E-03  1304   0.132E-01    0.261E-02
DAV:   8    -0.852092209032E+03   -0.57500E-04   -0.63640E-04   920   0.641E-02
   1 F= -.85209221E+03 E0= -.85209221E+03  d E =-.200481E-76  mag=     1.0000

  free  energy   TOTEN  =      -852.09220903 eV
  energy  without entropy=     -852.09220903  energy(sigma->0) =     -852.09220903
```

It has 1 hole more than the nominal charges would give. It started from PET-MAD's structure, with the bonds round one or two ions bent to hold the extra charge, slightly shaken. In 31 steps F fell by 0.67 eV, E0 ended at −852.0922 eV, and the largest force ended at 0.198 eV/Å. The cell's moment is 1.00 μB. The relaxation and the second sampling of k took 110 min of wall time on 16 CPU cores.

Its atoms are O 1 to 54, Ca 55, Cr 56 to 70 and La 71 to 75. These are the relaxed atoms nearest to the defect, and any others that moved far or hold much spin, with the moments that VASP found in their spheres.

| Atom | From the defect (Å) | Offset x, y, z (Å) | Moved (Å) | Moment (μB) |
|---|---|---|---|---|
| Ca55 (the defect's) | 0.00 | 0.00 0.00 0.00 | 0.20 | 0.00 |
| O46 | 2.36 | −2.03 1.11 0.46 | 0.06 | 0.00 |
| O22 | 2.41 | 0.68 1.85 1.39 | 0.09 | 0.00 |
| O52 | 2.42 | −0.45 1.59 −1.77 | 0.12 | 0.00 |
| O2 | 2.45 | 1.97 −0.75 1.25 | 0.08 | 0.01 |
| O3 | 2.48 | −0.81 −1.04 2.10 | 0.17 | 0.00 |
| O9 | 2.51 | 2.12 0.90 −0.99 | 0.14 | 0.00 |
| O54 | 2.53 | 0.63 −2.37 −0.64 | 0.23 | 0.11 |
| O51 | 2.54 | −1.84 −0.95 −1.46 | 0.12 | 0.00 |
| O39 | 3.48 | 0.93 −1.29 −3.10 | 0.41 | 0.08 |
| Cr70 | 3.50 | 1.45 −2.43 −2.07 | 0.17 | −0.13 |
| Cr60 | 3.75 | −0.46 −2.52 2.75 | 0.05 | 0.00 |
| Cr63 | 3.76 | 1.00 2.14 2.93 | 0.08 | 0.00 |
| Cr57 | 3.78 | −2.80 2.09 1.45 | 0.03 | 0.00 |
| O44 | 4.09 | 3.06 −2.11 −1.71 | 0.49 | 0.52 |
| O38 | 5.26 | 3.88 −0.88 −3.44 | 0.12 | 0.22 |

VASP's levels round the last filled one were these, in eV.

```
 spin component 1
 k-point     1 :       0.2300   -0.2300   -0.2500
  band No.  band energies     occupation
    295       0.2991      1.00000
    296       0.3120      1.00000
    297       0.3394      1.00000
    298       0.4057      1.00000
    299       0.4465      1.00000
    300       0.4843      1.00000
    301       2.9056      0.00000
    302       3.0086      0.00000
    303       3.0380      0.00000
    304       3.1007      0.00000
    305       3.1391      0.00000
    306       3.2033      0.00000
 spin component 2
 k-point     1 :       0.2300   -0.2300   -0.2500
  band No.  band energies     occupation
    294       0.3030      1.00000
    295       0.3196      1.00000
    296       0.3454      1.00000
    297       0.4073      1.00000
    298       0.4479      1.00000
    299       0.4855      1.00000
    300       1.0650      0.00000
    301       2.9053      0.00000
    302       3.0046      0.00000
    303       3.0378      0.00000
    304       3.0999      0.00000
    305       3.1424      0.00000
```

The mean potential at the atoms differs from the perfect cell's so that +0.225 eV is added to each, and the perfect cell's highest filled level, 0.570 eV, is taken away. The shares are from VASP's projections on the atoms.

| Spin | Band | Level (eV) | Filling | Atoms spanned | Largest shares |
|---|---|---|---|---|---|
| up | 299 | 0.10 | 1.00 | 12.6 | O52 13%, O24 12%, O8 10% |
| up | 300 | 0.14 | 1.00 | 5.3 | O8 30%, O3 28%, O18 9% |
| up | 301 | 2.56 | 0.00 | 14.3 | Cr59 19%, Cr57 10%, Cr68 7% |
| down | 298 | 0.10 | 1.00 | 12.7 | O52 13%, O24 12%, O8 10% |
| down | 299 | 0.14 | 1.00 | 5.4 | O8 30%, O3 28%, O18 9% |
| down | 300 | 0.72 | 0.00 | 5.2 | O44 36%, O38 16%, O54 12% |

E_defect − E_perfect = −852.0922 − (−879.3450) = 27.253 eV.

With the second sampling of k the same atoms gave this.

```
   1 F= -.85205496E+03 E0= -.85205496E+03  d E =-.108468E-24  mag=     1.0000
```

There the difference is −852.0550 − (−879.2980) = 27.243 eV. The error bar is √(0.010² + 0.011²), which is rounded to 0.02 eV.

Against the pure elements, with E_F = 0, E_f = 27.253 + (−29.546) − (−6.749) = 4.46 ± 0.02 eV. It becomes 4.46 + (−11.44) − (−6.62) = −0.36 eV when O-rich and 4.46 + (−11.04) − (−6.48) = −0.10 eV when O-poor.

##### Charge −1

VASP printed this energy after each step of the relaxation, in eV, and then these last iterations.

```
   1 F= -.85115056E+03 E0= -.85115056E+03  d E =-.210498E-40
   1 F= -.84933397E+03 E0= -.84933397E+03  d E =-.849334E+03
   2 F= -.85134030E+03 E0= -.85134030E+03  d E =-.851340E+03
   3 F= -.85123757E+03 E0= -.85123757E+03  d E =-.851238E+03
   4 F= -.85143226E+03 E0= -.85143226E+03  d E =-.851432E+03
   5 F= -.85132243E+03 E0= -.85132243E+03  d E =-.851322E+03
   6 F= -.85147142E+03 E0= -.85147142E+03  d E =-.851471E+03
   7 F= -.85146913E+03 E0= -.85146913E+03  d E =-.851469E+03
   8 F= -.85148049E+03 E0= -.85148049E+03  d E =-.851480E+03
   9 F= -.85147689E+03 E0= -.85147689E+03  d E =-.851477E+03
  10 F= -.85148579E+03 E0= -.85148579E+03  d E =-.851486E+03
  11 F= -.85147333E+03 E0= -.85147333E+03  d E =-.851473E+03
  12 F= -.85148987E+03 E0= -.85148987E+03  d E =-.851490E+03
  13 F= -.85146033E+03 E0= -.85146033E+03  d E =-.851460E+03
  14 F= -.85149831E+03 E0= -.85149831E+03  d E =-.851498E+03
  15 F= -.85149119E+03 E0= -.85149119E+03  d E =-.851491E+03
  16 F= -.85149971E+03 E0= -.85149971E+03  d E =-.851500E+03
  17 F= -.85148788E+03 E0= -.85148788E+03  d E =-.851488E+03
  18 F= -.85150177E+03 E0= -.85150177E+03  d E =-.851502E+03
  19 F= -.85148655E+03 E0= -.85148655E+03  d E =-.851487E+03
  20 F= -.85150382E+03 E0= -.85150382E+03  d E =-.851504E+03
  21 F= -.85149019E+03 E0= -.85149019E+03  d E =-.851490E+03
   1 F= -.85149025E+03 E0= -.85149025E+03  d E =-.288848E-60

       N       E                     dE             d eps       ncg     rms          rms(c)
DAV:   1    -0.851490182291E+03   -0.85149E+03   -0.61369E-03   848   0.236E-01    0.758E-02
DAV:   2    -0.851490116572E+03    0.65718E-04   -0.16818E-03   680   0.165E-01    0.589E-02
DAV:   3    -0.851490170736E+03   -0.54163E-04   -0.52151E-04   416   0.103E-01    0.356E-02
DAV:   4    -0.851490246598E+03   -0.75863E-04   -0.90382E-04   512   0.886E-02
   1 F= -.85149025E+03 E0= -.85149025E+03  d E =-.288848E-60

  free  energy   TOTEN  =      -851.49024660 eV
  energy  without entropy=     -851.49024660  energy(sigma->0) =     -851.49024660
```

At this charge every ion could keep its nominal one. It started from the perfect crystal's positions, slightly shaken. In 23 steps F fell by 0.34 eV, E0 ended at −851.4902 eV, and the largest force ended at 0.333 eV/Å. Its electrons are even in number, and this run had no unpaired spins. The relaxation and the second sampling of k took 36 min of wall time on 16 CPU cores.

Its atoms are O 1 to 54, Ca 55, Cr 56 to 70 and La 71 to 75. These are the relaxed atoms nearest to the defect, and any others that moved far.

| Atom | From the defect (Å) | Offset x, y, z (Å) | Moved (Å) |
|---|---|---|---|
| Ca55 (the defect's) | 0.00 | 0.00 0.00 0.00 | 0.14 |
| O46 | 2.40 | −2.02 1.19 0.52 | 0.05 |
| O52 | 2.43 | −0.47 1.66 −1.70 | 0.14 |
| O22 | 2.44 | 0.69 1.87 1.41 | 0.08 |
| O54 | 2.44 | 0.47 −2.32 −0.59 | 0.14 |
| O2 | 2.46 | 1.99 −0.70 1.26 | 0.02 |
| O3 | 2.47 | −0.83 −0.97 2.12 | 0.15 |
| O51 | 2.54 | −1.91 −0.81 −1.45 | 0.10 |
| O9 | 2.54 | 2.12 1.03 −0.94 | 0.10 |
| O39 | 3.38 | 1.08 −1.18 −2.98 | 0.27 |
| Cr70 | 3.42 | 1.45 −2.41 −1.95 | 0.05 |
| Cr60 | 3.74 | −0.46 −2.42 2.82 | 0.04 |
| Cr63 | 3.81 | 0.98 2.21 2.95 | 0.04 |
| Cr57 | 3.85 | −2.79 2.20 1.49 | 0.04 |

VASP's levels round the last filled one were these, in eV.

```
 k-point     1 :       0.2300   -0.2300   -0.2500
  band No.  band energies     occupation
    295       0.3309      2.00000
    296       0.3659      2.00000
    297       0.3886      2.00000
    298       0.3971      2.00000
    299       0.4377      2.00000
    300       0.4963      2.00000
    301       2.9167      0.00000
    302       2.9977      0.00000
    303       3.0763      0.00000
    304       3.1207      0.00000
    305       3.1364      0.00000
    306       3.2171      0.00000
```

The mean potential at the atoms differs from the perfect cell's so that +0.171 eV is added to each, and the perfect cell's highest filled level, 0.570 eV, is taken away. The shares are from VASP's projections on the atoms.

| Band | Level (eV) | Filling | Atoms spanned | Largest shares |
|---|---|---|---|---|
| 300 | 0.10 | 1.00 | 5 | O54 32%, O44 29%, O39 9% |
| 301 | 2.52 | 0.00 | 21.7 | Cr68 8%, Cr62 8%, Cr56 7% |

VASP's potentials at the atoms were these, in eV.

```
       1 -77.0062       2 -77.0465       3 -76.5809       4 -77.0335       5 -77.1290
       6 -77.1323       7 -77.0732       8 -76.6678       9 -77.1495      10 -77.1583
      11 -77.2212      12 -77.0748      13 -76.5910      14 -77.4798      15 -77.0807
      16 -76.9757      17 -77.4667      18 -76.6592      19 -77.0478      20 -77.1375
      21 -76.6947      22 -77.0767      23 -77.1009      24 -76.9599      25 -76.9942
      26 -76.7600      27 -77.1879      28 -77.0121      29 -77.1815      30 -77.2022
      31 -76.7456      32 -77.5289      33 -77.0928      34 -77.1147      35 -77.4122
      36 -76.7434      37 -77.1276      38 -77.0715      39 -76.5483      40 -77.1804
      41 -76.9986      42 -76.9755      43 -77.1095      44 -76.6290      45 -77.2491
      46 -77.0758      47 -77.0554      48 -77.1227      49 -76.5678      50 -77.5145
      51 -77.0342      52 -76.9889      53 -77.4058      54 -76.5375      55 -49.6710
      56-161.9352      57-161.7897      58-161.8429      59-161.8860      60-161.3977
      61-161.9267      62-161.9379      63-161.8877      64-161.8230      65-161.4883
      66-161.8105      67-161.7703      68-161.9770      69-161.9515      70-161.3676
      71-106.3837      72-106.3186      73-106.2593      74-106.4426      75-106.3760
```

The point-charge model gives +0.204 eV for the images. Beyond 5.72 Å the 24 far atoms' potentials differ from the model's by +0.153 V, with a scatter of 0.035 V. So E_corr = 0.204 − (−1)(0.153) = +0.358 eV.

E_defect − E_perfect = −851.4902 − (−879.3450) = 27.855 eV.

With the second sampling of k the same atoms gave this.

```
   1 F= -.85144819E+03 E0= -.85144819E+03  d E =-.131333E-18
```

There the difference is −851.4482 − (−879.2980) = 27.850 eV. The error bar is √(0.005² + 0.035² + 0.020²), which is rounded to 0.04 eV.

Against the pure elements, with E_F = 0, E_f = 27.855 + (0.358) + (−29.546) − (−6.749) + (−1)(−0.074) = 5.49 ± 0.04 eV. It becomes 5.49 + (−11.44) − (−6.62) = 0.68 eV when O-rich and 5.49 + (−11.04) − (−6.48) = 0.93 eV when O-poor.

##### Its transition levels

Its lowest states cross where E_F = (4.46 − (3.68))/1 = 0.77 eV, from +1 to 0 and E_F = (5.49 − (4.46))/1 = 1.03 eV, from 0 to −1.

#### The N-on-O substitute, on site O9

##### Charge +1, with two parallel spins

VASP printed this energy after each step of the relaxation, in eV, and then these last iterations.

```
   1 F= -.87871959E+03 E0= -.87871697E+03  d E =-.523699E-02  mag=     2.0000
   1 F= -.87816496E+03 E0= -.87816496E+03  d E =-.878165E+03  mag=     2.0000
   2 F= -.87884776E+03 E0= -.87884774E+03  d E =-.878848E+03  mag=     2.0000
   3 F= -.87875109E+03 E0= -.87875109E+03  d E =-.878751E+03  mag=     2.0000
   4 F= -.87889683E+03 E0= -.87889683E+03  d E =-.878897E+03  mag=     2.0000
   5 F= -.87883835E+03 E0= -.87883835E+03  d E =-.878838E+03  mag=     2.0000
   6 F= -.87893293E+03 E0= -.87893293E+03  d E =-.878933E+03  mag=     2.0000
   7 F= -.87889570E+03 E0= -.87889570E+03  d E =-.878896E+03  mag=     2.0000
   8 F= -.87895062E+03 E0= -.87895062E+03  d E =-.878951E+03  mag=     2.0000
   9 F= -.87891915E+03 E0= -.87891915E+03  d E =-.878919E+03  mag=     2.0000
  10 F= -.87895301E+03 E0= -.87895301E+03  d E =-.878953E+03  mag=     2.0000
  11 F= -.87895676E+03 E0= -.87895676E+03  d E =-.878957E+03  mag=     2.0000
  12 F= -.87895579E+03 E0= -.87895579E+03  d E =-.878956E+03  mag=     2.0000
  13 F= -.87895390E+03 E0= -.87895390E+03  d E =-.878954E+03  mag=     2.0000
  14 F= -.87895627E+03 E0= -.87895627E+03  d E =-.878956E+03  mag=     2.0000
  15 F= -.87895365E+03 E0= -.87895365E+03  d E =-.878954E+03  mag=     2.0000
  16 F= -.87895706E+03 E0= -.87895706E+03  d E =-.878957E+03  mag=     2.0000
  17 F= -.87895161E+03 E0= -.87895161E+03  d E =-.878952E+03  mag=     2.0000
   1 F= -.87895166E+03 E0= -.87895166E+03  d E =-.759595E-15  mag=     2.0000

       N       E                     dE             d eps       ncg     rms          rms(c)
DAV:   1    -0.878951956256E+03   -0.87895E+03   -0.66504E-03  1328   0.176E-01    0.646E-02
DAV:   2    -0.878951762231E+03    0.19402E-03   -0.52388E-03  1656   0.177E-01    0.499E-02
DAV:   3    -0.878951626833E+03    0.13540E-03   -0.20919E-03  1200   0.112E-01    0.295E-02
DAV:   4    -0.878951688224E+03   -0.61391E-04   -0.15991E-03  1104   0.948E-02    0.267E-02
DAV:   5    -0.878951658880E+03    0.29344E-04   -0.13233E-03  1088   0.850E-02
   1 F= -.87895166E+03 E0= -.87895166E+03  d E =-.759595E-15  mag=     2.0000

  free  energy   TOTEN  =      -878.95165888 eV
  energy  without entropy=     -878.95165888  energy(sigma->0) =     -878.95165888
```

It has 2 holes more than the nominal charges would give. It started from the neutral state's atoms. In 19 steps F fell by 0.23 eV, E0 ended at −878.9517 eV, and the largest force ended at 0.313 eV/Å. The cell's moment was held at 2.00 μB. The relaxation and the second sampling of k took 86 min of wall time on 16 CPU cores.

Its atoms are N 1, O 2 to 54, Cr 55 to 69 and La 70 to 75. These are the relaxed atoms nearest to the defect, and any others that moved far or hold much spin, with the moments that VASP found in their spheres.

| Atom | From the defect (Å) | Offset x, y, z (Å) | Moved (Å) | Moment (μB) |
|---|---|---|---|---|
| N1 (the defect's) | 0.00 | 0.00 0.00 0.00 | 0.18 | 1.06 |
| Cr65 | 1.84 | 0.50 1.73 −0.39 | 0.15 | −0.27 |
| Cr67 | 1.85 | 0.51 −1.72 −0.42 | 0.17 | −0.27 |
| O38 | 2.68 | 2.10 −1.65 −0.16 | 0.10 | 0.13 |
| O51 | 2.68 | 2.09 1.67 −0.15 | 0.09 | 0.13 |
| O41 | 2.72 | 0.11 −1.87 −1.96 | 0.04 | 0.13 |
| O42 | 2.72 | 0.10 1.91 −1.93 | 0.02 | 0.14 |
| O48 | 2.80 | −0.27 2.73 0.59 | 0.07 | 0.17 |
| O46 | 2.81 | −0.26 −2.74 0.55 | 0.09 | 0.17 |
| O18 | 3.44 | −2.72 0.02 −2.10 | 0.04 | 0.00 |
| O35 | 3.51 | −2.85 −2.02 −0.30 | 0.11 | 0.00 |
| O26 | 3.53 | −2.86 2.04 −0.29 | 0.11 | 0.00 |
| O5 | 3.81 | −1.83 −1.88 2.76 | 0.05 | 0.01 |
| O6 | 3.85 | −1.85 1.91 2.78 | 0.04 | 0.01 |

VASP's levels round the last filled one were these, in eV.

```
 spin component 1
 k-point     1 :       0.2300   -0.2300   -0.2500
  band No.  band energies     occupation
    295       0.5490      1.00000
    296       0.5682      1.00000
    297       0.5825      1.00000
    298       0.6045      1.00000
    299       0.6577      1.00000
    300       0.6727      1.00000
    301       2.8723      0.00000
    302       2.9395      0.00000
    303       3.0226      0.00000
    304       3.2257      0.00000
    305       3.3176      0.00000
    306       3.3485      0.00000
 spin component 2
 k-point     1 :       0.2300   -0.2300   -0.2500
  band No.  band energies     occupation
    293       0.5523      1.00000
    294       0.5744      1.00000
    295       0.5876      1.00000
    296       0.6249      1.00000
    297       0.6657      1.00000
    298       0.6823      1.00000
    299       1.0627      0.00000
    300       1.3562      0.00000
    301       2.7876      0.00000
    302       2.8622      0.00000
    303       3.1048      0.00000
    304       3.2248      0.00000
```

The mean potential at the atoms differs from the perfect cell's so that 0.000 eV is added to each, and the perfect cell's highest filled level, 0.570 eV, is taken away. The shares are from VASP's projections on the atoms.

| Spin | Band | Level (eV) | Filling | Atoms spanned | Largest shares |
|---|---|---|---|---|---|
| up | 300 | 0.10 | 1.00 | 4.3 | O27 34%, O22 28%, O32 19% |
| up | 301 | 2.30 | 0.00 | 4.5 | Cr67 33%, Cr65 32%, O42 7% |
| up | 302 | 2.37 | 0.00 | 3.9 | Cr67 40%, Cr65 28%, O46 7% |
| down | 298 | 0.11 | 1.00 | 4.1 | O27 35%, O22 28%, O32 20% |
| down | 299 | 0.49 | 0.00 | 4.4 | N1 41%, O46 17%, O48 17% |
| down | 300 | 0.79 | 0.00 | 5.1 | N1 37%, O42 13%, O41 12% |
| down | 301 | 2.22 | 0.00 | 5.3 | Cr67 29%, Cr65 29%, O42 9% |
| down | 302 | 2.29 | 0.00 | 4.9 | Cr67 32%, Cr65 29%, O46 9% |

VASP's potentials at the atoms were these, in eV.

```
       1 -71.0839       2 -76.8433       3 -76.8126       4 -76.4667       5 -76.8510
       6 -76.8298       7 -76.8415       8 -76.7330       9 -76.5423      10 -76.8966
      11 -76.8898      12 -76.9365      13 -76.8351      14 -76.4745      15 -77.2523
      16 -76.8408      17 -76.7925      18 -77.1836      19 -76.5599      20 -76.8076
      21 -76.7771      22 -76.3414      23 -76.8067      24 -76.8206      25 -76.7850
      26 -76.7838      27 -76.4274      28 -76.9177      29 -76.8242      30 -76.9089
      31 -76.8115      32 -76.3606      33 -77.2137      34 -76.7795      35 -76.7867
      36 -77.1636      37 -76.4064      38 -77.5761      39 -76.7493      40 -76.4382
      41 -77.6668      42 -77.6291      43 -76.7536      44 -76.8122      45 -76.5110
      46 -77.7306      47 -76.8316      48 -77.7377      49 -76.7891      50 -76.4237
      51 -77.5887      52 -76.7973      53 -77.1477      54 -76.4862      55-161.6691
      56-161.5958      57-161.6658      58-161.5634      59-161.2544      60-161.6283
      61-161.6443      62-161.6324      63-161.6184      64-161.1424      65-162.0661
      66-161.5988      67-162.0772      68-161.5946      69-161.2180      70-106.0913
      71-106.0804      72-106.0841      73-106.0801      74-106.1009      75-106.0772
```

The point-charge model gives +0.204 eV for the images. Beyond 5.72 Å the 17 far atoms' potentials differ from the model's by −0.012 V, with a scatter of 0.044 V. So E_corr = 0.204 − (+1)(−0.012) = +0.217 eV.

E_defect − E_perfect = −878.9517 − (−879.3450) = 0.393 eV.

With the second sampling of k the same atoms gave this.

```
   1 F= -.87891052E+03 E0= -.87891052E+03  d E =-.418089E-15  mag=     1.9999
```

There the difference is −878.9105 − (−879.2980) = 0.387 eV. The error bar is √(0.006² + 0.044² + 0.011²), which is rounded to 0.05 eV.

Against the pure elements, with E_F = 0, E_f = 0.393 + (0.217) + (−5.676) − (−8.919) + (+1)(−0.074) = 3.78 ± 0.05 eV. It becomes 3.78 + (0.00) − (0.00) = 3.78 eV when O-rich and 3.78 + (−0.15) − (0.00) = 3.63 eV when O-poor.

##### Charge +1, another start

VASP printed this energy after each step of the relaxation, in eV, and then these last iterations.

```
   1 F= -.87819761E+03 E0= -.87819353E+03  d E =-.815827E-02
   1 F= -.87769651E+03 E0= -.87769630E+03  d E =-.877697E+03
   2 F= -.87825376E+03 E0= -.87825256E+03  d E =-.878254E+03
   3 F= -.87820991E+03 E0= -.87820974E+03  d E =-.878210E+03
   4 F= -.87829451E+03 E0= -.87829413E+03  d E =-.878295E+03
   5 F= -.87823426E+03 E0= -.87823383E+03  d E =-.878234E+03
   6 F= -.87830705E+03 E0= -.87830683E+03  d E =-.878307E+03
   7 F= -.87829535E+03 E0= -.87829506E+03  d E =-.878295E+03
   8 F= -.87830944E+03 E0= -.87830931E+03  d E =-.878309E+03
   9 F= -.87829292E+03 E0= -.87829282E+03  d E =-.878293E+03
  10 F= -.87831384E+03 E0= -.87831372E+03  d E =-.878314E+03
  11 F= -.87830187E+03 E0= -.87830180E+03  d E =-.878302E+03
  12 F= -.87831523E+03 E0= -.87831515E+03  d E =-.878315E+03
  13 F= -.87829983E+03 E0= -.87829972E+03  d E =-.878300E+03
  14 F= -.87831701E+03 E0= -.87831694E+03  d E =-.878317E+03
  15 F= -.87830698E+03 E0= -.87830687E+03  d E =-.878307E+03
  16 F= -.87831746E+03 E0= -.87831739E+03  d E =-.878317E+03
  17 F= -.87831266E+03 E0= -.87831259E+03  d E =-.878313E+03
   1 F= -.87831254E+03 E0= -.87831247E+03  d E =-.134874E-03

       N       E                     dE             d eps       ncg     rms          rms(c)
DAV:   1    -0.878312635384E+03   -0.87831E+03   -0.63792E-04   424   0.102E-01    0.105E-01
DAV:   2    -0.878314268957E+03   -0.16336E-02   -0.20209E-03   608   0.175E-01    0.592E-01
DAV:   3    -0.878312050146E+03    0.22188E-02   -0.99893E-03   560   0.138E-01    0.513E-02
DAV:   4    -0.878312546982E+03   -0.49684E-03   -0.58437E-04   528   0.756E-02    0.310E-02
DAV:   5    -0.878312541185E+03    0.57966E-05   -0.80401E-05   384   0.432E-02
   1 F= -.87831254E+03 E0= -.87831247E+03  d E =-.134874E-03

  free  energy   TOTEN  =      -878.31254119 eV
  energy  without entropy=     -878.31240631  energy(sigma->0) =     -878.31247375
```

It has 2 holes more than the nominal charges would give. It started from the neutral state's atoms. In 19 steps F fell by 0.11 eV, E0 ended at −878.3125 eV, and the largest force ended at 0.207 eV/Å. Its electrons are even in number, and this run had no unpaired spins. The relaxation and the second sampling of k took 37 min of wall time on 16 CPU cores.

Its atoms are N 1, O 2 to 54, Cr 55 to 69 and La 70 to 75. These are the relaxed atoms nearest to the defect, and any others that moved far.

| Atom | From the defect (Å) | Offset x, y, z (Å) | Moved (Å) |
|---|---|---|---|
| N1 (the defect's) | 0.00 | 0.00 0.00 0.00 | 0.19 |
| Cr67 | 1.78 | 0.72 −1.61 −0.26 | 0.06 |
| Cr65 | 1.78 | 0.71 1.61 −0.25 | 0.05 |
| O41 | 2.66 | 0.43 −1.86 −1.84 | 0.09 |
| O42 | 2.66 | 0.42 1.89 −1.83 | 0.09 |
| O46 | 2.74 | −0.07 −2.66 0.67 | 0.00 |
| O48 | 2.75 | −0.08 2.65 0.70 | 0.02 |
| O38 | 2.79 | 2.31 −1.56 0.08 | 0.09 |
| O51 | 2.79 | 2.30 1.58 0.09 | 0.09 |
| O18 | 3.25 | −2.55 0.01 −2.02 | 0.03 |
| O35 | 3.33 | −2.69 −1.95 −0.14 | 0.04 |
| O26 | 3.35 | −2.70 1.97 −0.14 | 0.04 |
| O5 | 3.85 | −1.64 −1.87 2.94 | 0.03 |
| Cr61 | 3.86 | −3.08 −1.60 −1.67 | 0.03 |

VASP's levels round the last filled one were these, in eV.

```
 k-point     1 :       0.2300   -0.2300   -0.2500
  band No.  band energies     occupation
    294       0.4906      2.00000
    295       0.4981      2.00000
    296       0.5257      2.00000
    297       0.5262      2.00000
    298       0.5512      1.99949
    299       0.5530      1.99918
    300       0.6456      0.00134
    301       3.0505      0.00000
    302       3.1565      0.00000
    303       3.2085      0.00000
    304       3.2762      0.00000
    305       3.3313      0.00000
```

The mean potential at the atoms differs from the perfect cell's so that +0.037 eV is added to each, and the perfect cell's highest filled level, 0.570 eV, is taken away. The shares are from VASP's projections on the atoms.

| Band | Level (eV) | Filling | Atoms spanned | Largest shares |
|---|---|---|---|---|
| 299 | 0.02 | 1.00 | 15.1 | O45 16%, O54 15%, O39 6% |
| 300 | 0.11 | 0.00 | 9.4 | N1 26%, O41 12%, O42 12% |

VASP's potentials at the atoms were these, in eV.

```
       1 -70.1436       2 -76.8544       3 -76.9658       4 -76.5274       5 -76.8771
       6 -76.8814       7 -76.9631       8 -76.8281       9 -76.6456      10 -76.9816
      11 -76.9749      12 -76.9739      13 -76.9824      14 -76.5316      15 -77.2795
      16 -76.8536      17 -76.8212      18 -77.2970      19 -76.6587      20 -76.8073
      21 -77.0159      22 -76.5154      23 -76.8566      24 -76.8411      25 -77.0012
      26 -76.9284      27 -76.6708      28 -76.9374      29 -77.0325      30 -76.9316
      31 -77.0420      32 -76.5022      33 -77.2539      34 -76.8046      35 -76.9361
      36 -77.4376      37 -76.6497      38 -77.0259      39 -76.8426      40 -76.4954
      41 -77.4218      42 -77.4159      43 -76.8367      44 -77.0165      45 -76.6323
      46 -77.0879      47 -76.8785      48 -77.0849      49 -76.8895      50 -76.5119
      51 -77.0147      52 -76.9929      53 -77.2433      54 -76.6536      55-161.7063
      56-161.6362      57-161.7096      58-161.6487      59-161.3150      60-161.6636
      61-161.7221      62-161.6678      63-161.7257      64-161.2931      65-161.6295
      66-161.7764      67-161.6326      68-161.7875      69-161.2942      70-106.1576
      71-106.1398      72-106.1607      73-106.1472      74-106.1413      75-106.1439
```

The point-charge model gives +0.204 eV for the images. Beyond 5.72 Å the 17 far atoms' potentials differ from the model's by +0.086 V, with a scatter of 0.058 V. So E_corr = 0.204 − (+1)(0.086) = +0.119 eV.

E_defect − E_perfect = −878.3125 − (−879.3450) = 1.033 eV.

With the second sampling of k the same atoms gave this.

```
   1 F= -.87821905E+03 E0= -.87821660E+03  d E =-.489461E-02
```

There the difference is −878.2166 − (−879.2980) = 1.081 eV. The error bar is √(0.049² + 0.058² + 0.011²), which is rounded to 0.08 eV.

Against the pure elements, with E_F = 0, E_f = 1.033 + (0.119) + (−5.676) − (−8.919) + (+1)(−0.074) = 4.32 ± 0.08 eV. It becomes 4.32 + (0.00) − (0.00) = 4.32 eV when O-rich and 4.32 + (−0.15) − (0.00) = 4.17 eV when O-poor. The first start shown for this charge has a formation energy lower by 0.541 eV, and that one counts.

##### Charge 0

VASP printed this energy after each step of the relaxation, in eV, and then these last iterations.

```
   1 F= -.87753253E+03 E0= -.87753253E+03  d E =-.902140-101  mag=     1.0000
   1 F= -.87705166E+03 E0= -.87705166E+03  d E =-.877052E+03  mag=     1.0000
   2 F= -.87790616E+03 E0= -.87790616E+03  d E =-.877906E+03  mag=     1.0000
   3 F= -.87754192E+03 E0= -.87754192E+03  d E =-.877542E+03  mag=     1.0000
   4 F= -.87797379E+03 E0= -.87797379E+03  d E =-.877974E+03  mag=     1.0000
   5 F= -.87782210E+03 E0= -.87782210E+03  d E =-.877822E+03  mag=     1.0000
   6 F= -.87802989E+03 E0= -.87802989E+03  d E =-.878030E+03  mag=     1.0000
   7 F= -.87796879E+03 E0= -.87796879E+03  d E =-.877969E+03  mag=     1.0000
   8 F= -.87805228E+03 E0= -.87805228E+03  d E =-.878052E+03  mag=     1.0000
   9 F= -.87801197E+03 E0= -.87801197E+03  d E =-.878012E+03  mag=     1.0000
  10 F= -.87805089E+03 E0= -.87805089E+03  d E =-.878051E+03  mag=     1.0000
  11 F= -.87803384E+03 E0= -.87803384E+03  d E =-.878034E+03  mag=     1.0000
  12 F= -.87804649E+03 E0= -.87804649E+03  d E =-.878046E+03  mag=     1.0000
  13 F= -.87804297E+03 E0= -.87804297E+03  d E =-.878043E+03  mag=     1.0000
  14 F= -.87804981E+03 E0= -.87804981E+03  d E =-.878050E+03  mag=     1.0000
  15 F= -.87804039E+03 E0= -.87804039E+03  d E =-.878040E+03  mag=     1.0000
   1 F= -.87804314E+03 E0= -.87804314E+03  d E =-.982083E-24  mag=     1.0000

       N       E                     dE             d eps       ncg     rms          rms(c)
DAV:   1    -0.878043065574E+03   -0.87804E+03   -0.96167E-04   720   0.174E-01    0.370E-02
DAV:   2    -0.878043111164E+03   -0.45590E-04   -0.44359E-04   720   0.141E-01    0.427E-02
DAV:   3    -0.878043143146E+03   -0.31982E-04   -0.30185E-04   720   0.942E-02
   1 F= -.87804314E+03 E0= -.87804314E+03  d E =-.982083E-24  mag=     1.0000

  free  energy   TOTEN  =      -878.04314315 eV
  energy  without entropy=     -878.04314315  energy(sigma->0) =     -878.04314315
```

It has 1 hole more than the nominal charges would give. It started from PET-MAD's structure, with the bonds round one or two ions bent to hold the extra charge, slightly shaken. In 17 steps F fell by 0.51 eV, E0 ended at −878.0431 eV, and the largest force ended at 0.493 eV/Å. The cell's moment is 1.00 μB. The relaxation and the second sampling of k took 120 min of wall time on 16 CPU cores.

Its atoms are N 1, O 2 to 54, Cr 55 to 69 and La 70 to 75. These are the relaxed atoms nearest to the defect, and any others that moved far or hold much spin, with the moments that VASP found in their spheres.

| Atom | From the defect (Å) | Offset x, y, z (Å) | Moved (Å) | Moment (μB) |
|---|---|---|---|---|
| N1 (the defect's) | 0.00 | 0.00 0.00 0.00 | 0.08 | 0.54 |
| Cr67 | 1.81 | 0.69 −1.62 −0.40 | 0.05 | −0.13 |
| Cr65 | 1.81 | 0.68 1.63 −0.39 | 0.04 | −0.13 |
| O41 | 2.72 | 0.37 −1.84 −1.98 | 0.04 | 0.14 |
| O42 | 2.74 | 0.36 1.88 −1.96 | 0.03 | 0.14 |
| O46 | 2.78 | −0.06 −2.73 0.50 | 0.07 | 0.01 |
| O48 | 2.78 | −0.07 2.72 0.54 | 0.05 | 0.01 |
| O38 | 2.78 | 2.28 −1.60 −0.10 | 0.04 | 0.05 |
| O51 | 2.78 | 2.27 1.61 −0.09 | 0.05 | 0.05 |
| O18 | 3.32 | −2.52 0.01 −2.17 | 0.02 | 0.00 |
| O35 | 3.39 | −2.72 −1.99 −0.32 | 0.02 | 0.00 |
| O26 | 3.40 | −2.73 2.01 −0.31 | 0.02 | 0.00 |
| O5 | 3.69 | −1.59 −1.85 2.77 | 0.03 | 0.00 |
| O6 | 3.73 | −1.62 1.88 2.78 | 0.02 | 0.00 |

VASP's levels round the last filled one were these, in eV.

```
 spin component 1
 k-point     1 :       0.2300   -0.2300   -0.2500
  band No.  band energies     occupation
    295       0.5007      1.00000
    296       0.5226      1.00000
    297       0.5281      1.00000
    298       0.5562      1.00000
    299       0.6120      1.00000
    300       0.6321      1.00000
    301       3.1242      0.00000
    302       3.2166      0.00000
    303       3.2725      0.00000
    304       3.3414      0.00000
    305       3.3588      0.00000
    306       3.4457      0.00000
 spin component 2
 k-point     1 :       0.2300   -0.2300   -0.2500
  band No.  band energies     occupation
    294       0.5184      1.00000
    295       0.5266      1.00000
    296       0.5561      1.00000
    297       0.6116      1.00000
    298       0.6218      1.00000
    299       0.8159      1.00000
    300       1.8963      0.00000
    301       3.1170      0.00000
    302       3.2044      0.00000
    303       3.2667      0.00000
    304       3.3353      0.00000
    305       3.3457      0.00000
```

The mean potential at the atoms differs from the perfect cell's so that −0.018 eV is added to each, and the perfect cell's highest filled level, 0.570 eV, is taken away. The shares are from VASP's projections on the atoms.

| Spin | Band | Level (eV) | Filling | Atoms spanned | Largest shares |
|---|---|---|---|---|---|
| up | 300 | 0.04 | 1.00 | 6.3 | O27 28%, O37 25%, O22 12% |
| up | 301 | 2.54 | 0.00 | 21.5 | Cr66 8%, Cr68 8%, Cr57 7% |
| down | 299 | 0.23 | 1.00 | 4.6 | N1 39%, O46 18%, O48 17% |
| down | 300 | 1.31 | 0.00 | 5.7 | N1 33%, O42 15%, O41 15% |

E_defect − E_perfect = −878.0431 − (−879.3450) = 1.302 eV.

With the second sampling of k the same atoms gave this.

```
   1 F= -.87799291E+03 E0= -.87799291E+03  d E =-.315535E-26  mag=     1.0000
```

There the difference is −877.9929 − (−879.2980) = 1.305 eV. The error bar is √(0.003² + 0.015²), which is rounded to 0.02 eV.

Against the pure elements, with E_F = 0, E_f = 1.302 + (−5.676) − (−8.919) = 4.55 ± 0.02 eV. It becomes 4.55 + (0.00) − (0.00) = 4.55 eV when O-rich and 4.55 + (−0.15) − (0.00) = 4.40 eV when O-poor.

##### Charge −1

VASP printed this energy after each step of the relaxation, in eV, and then these last iterations.

```
   1 F= -.87596535E+03 E0= -.87596535E+03  d E =-.791386E-54
   1 F= -.87430517E+03 E0= -.87430517E+03  d E =-.874305E+03
   2 F= -.87620702E+03 E0= -.87620702E+03  d E =-.876207E+03
   3 F= -.87629647E+03 E0= -.87629647E+03  d E =-.876296E+03
   4 F= -.87619463E+03 E0= -.87619463E+03  d E =-.876195E+03
   5 F= -.87644322E+03 E0= -.87644322E+03  d E =-.876443E+03
   6 F= -.87627470E+03 E0= -.87627470E+03  d E =-.876275E+03
   7 F= -.87647617E+03 E0= -.87647617E+03  d E =-.876476E+03
   8 F= -.87645926E+03 E0= -.87645926E+03  d E =-.876459E+03
   9 F= -.87648262E+03 E0= -.87648262E+03  d E =-.876483E+03
  10 F= -.87644308E+03 E0= -.87644308E+03  d E =-.876443E+03
  11 F= -.87648879E+03 E0= -.87648879E+03  d E =-.876489E+03
  12 F= -.87648060E+03 E0= -.87648060E+03  d E =-.876481E+03
  13 F= -.87649023E+03 E0= -.87649023E+03  d E =-.876490E+03
  14 F= -.87648077E+03 E0= -.87648077E+03  d E =-.876481E+03
  15 F= -.87648947E+03 E0= -.87648947E+03  d E =-.876489E+03
  16 F= -.87644624E+03 E0= -.87644624E+03  d E =-.876446E+03
  17 F= -.87648249E+03 E0= -.87648249E+03  d E =-.876482E+03
  18 F= -.87647872E+03 E0= -.87647872E+03  d E =-.876479E+03
   1 F= -.87648415E+03 E0= -.87648415E+03  d E =-.572316E-24

       N       E                     dE             d eps       ncg     rms          rms(c)
DAV:   1    -0.876484888639E+03   -0.87648E+03   -0.24146E-02   976   0.488E-01    0.228E-01
DAV:   2    -0.876484680615E+03    0.20802E-03   -0.17489E-02  1072   0.526E-01    0.241E-01
DAV:   3    -0.876484177183E+03    0.50343E-03   -0.92494E-03  1008   0.371E-01    0.823E-02
DAV:   4    -0.876484154406E+03    0.22777E-04   -0.13194E-03   632   0.136E-01
   1 F= -.87648415E+03 E0= -.87648415E+03  d E =-.572316E-24

  free  energy   TOTEN  =      -876.48415441 eV
  energy  without entropy=     -876.48415441  energy(sigma->0) =     -876.48415441
```

At this charge every ion could keep its nominal one. It started from the perfect crystal's positions, slightly shaken. In 20 steps F fell by 0.52 eV, E0 ended at −876.4841 eV, and the largest force ended at 0.315 eV/Å. Its electrons are even in number, and this run had no unpaired spins. The relaxation and the second sampling of k took 48 min of wall time on 16 CPU cores.

Its atoms are N 1, O 2 to 54, Cr 55 to 69 and La 70 to 75. These are the relaxed atoms nearest to the defect, and any others that moved far.

| Atom | From the defect (Å) | Offset x, y, z (Å) | Moved (Å) |
|---|---|---|---|
| N1 (the defect's) | 0.00 | 0.00 0.00 0.00 | 0.09 |
| Cr67 | 1.72 | 0.56 −1.58 −0.35 | 0.01 |
| Cr65 | 1.72 | 0.56 1.59 −0.35 | 0.01 |
| O51 | 2.73 | 2.18 1.63 −0.05 | 0.04 |
| O38 | 2.73 | 2.18 −1.64 −0.06 | 0.04 |
| O48 | 2.73 | −0.24 2.65 0.60 | 0.07 |
| O46 | 2.73 | −0.23 −2.66 0.59 | 0.07 |
| O41 | 2.74 | 0.25 −1.92 −1.93 | 0.05 |
| O42 | 2.74 | 0.24 1.94 −1.92 | 0.06 |
| O18 | 3.39 | −2.64 0.00 −2.12 | 0.03 |
| O35 | 3.51 | −2.91 −1.94 −0.24 | 0.10 |
| O26 | 3.51 | −2.92 1.94 −0.23 | 0.10 |
| O5 | 3.83 | −1.72 −1.85 2.87 | 0.05 |
| O6 | 3.84 | −1.73 1.86 2.88 | 0.05 |

VASP's levels round the last filled one were these, in eV.

```
 k-point     1 :       0.2300   -0.2300   -0.2500
  band No.  band energies     occupation
    295       0.5115      2.00000
    296       0.5363      2.00000
    297       0.7014      2.00000
    298       0.7394      2.00000
    299       1.2178      2.00000
    300       1.3895      2.00000
    301       3.0894      0.00000
    302       3.1870      0.00000
    303       3.2318      0.00000
    304       3.3026      0.00000
    305       3.3389      0.00000
    306       3.4007      0.00000
```

The mean potential at the atoms differs from the perfect cell's so that −0.044 eV is added to each, and the perfect cell's highest filled level, 0.570 eV, is taken away. The shares are from VASP's projections on the atoms.

| Band | Level (eV) | Filling | Atoms spanned | Largest shares |
|---|---|---|---|---|
| 298 | 0.12 | 1.00 | 9.9 | O51 17%, O48 15%, O42 15% |
| 299 | 0.60 | 1.00 | 4.6 | N1 35%, O46 21%, O48 21% |
| 300 | 0.78 | 1.00 | 5 | N1 36%, O42 16%, O41 16% |
| 301 | 2.47 | 0.00 | 18.6 | Cr60 10%, Cr62 9%, Cr66 7% |

VASP's potentials at the atoms were these, in eV.

```
       1 -68.3478       2 -76.8844       3 -76.8649       4 -76.5364       5 -76.9377
       6 -76.9463       7 -76.9074       8 -76.9155       9 -76.6088      10 -77.0263
      11 -76.9638      12 -77.0294      13 -76.8860      14 -76.5395      15 -77.3570
      16 -76.9243      17 -76.9262      18 -77.2616      19 -76.5833      20 -76.9152
      21 -76.9500      22 -76.5601      23 -76.9403      24 -76.9724      25 -76.9728
      26 -76.8551      27 -76.6202      28 -77.0183      29 -77.0032      30 -77.0621
      31 -76.9870      32 -76.5444      33 -77.3528      34 -76.9519      35 -76.9006
      36 -77.3306      37 -76.6120      38 -76.2009      39 -76.9469      40 -76.4853
      41 -76.2130      42 -76.2091      43 -76.9593      44 -76.9133      45 -76.5718
      46 -76.2695      47 -77.0252      48 -76.2727      49 -77.0107      50 -76.4934
      51 -76.2004      52 -76.9326      53 -77.3526      54 -76.5927      55-161.7489
      56-161.7499      57-161.7346      58-161.7374      59-161.3177      60-161.7814
      61-161.7051      62-161.7445      63-161.6599      64-161.3426      65-160.9045
      66-161.7521      67-160.9005      68-161.7330      69-161.2827      70-106.1280
      71-106.1236      72-106.1421      73-106.1254      74-106.1385      75-106.1326
```

The point-charge model gives +0.204 eV for the images. Beyond 5.72 Å the 17 far atoms' potentials differ from the model's by −0.019 V, with a scatter of 0.017 V. So E_corr = 0.204 − (−1)(−0.019) = +0.185 eV.

E_defect − E_perfect = −876.4841 − (−879.3450) = 2.861 eV.

With the second sampling of k the same atoms gave this.

```
   1 F= -.87644170E+03 E0= -.87644170E+03  d E =-.968886E-42
```

There the difference is −876.4417 − (−879.2980) = 2.856 eV. The error bar is √(0.005² + 0.017² + 0.012²), which is rounded to 0.02 eV.

Against the pure elements, with E_F = 0, E_f = 2.861 + (0.185) + (−5.676) − (−8.919) + (−1)(−0.074) = 6.36 ± 0.02 eV. It becomes 6.36 + (0.00) − (0.00) = 6.36 eV when O-rich and 6.36 + (−0.15) − (0.00) = 6.22 eV when O-poor.

##### Its transition levels

Its lowest states cross where E_F = (4.55 − (3.78))/1 = 0.77 eV, from +1 to 0 and E_F = (6.36 − (4.55))/1 = 1.82 eV, from 0 to −1.

#### The F-on-O substitute, on site O6

##### Charge +1

VASP printed this energy after each step of the relaxation, in eV, and then these last iterations.

```
   1 F= -.87923336E+03 E0= -.87923336E+03  d E =-.289151E-83
   1 F= -.87962348E+03 E0= -.87962348E+03  d E =-.879623E+03
   2 F= -.87923775E+03 E0= -.87923775E+03  d E =-.879238E+03
   3 F= -.87998636E+03 E0= -.87998636E+03  d E =-.879986E+03
   4 F= -.87980860E+03 E0= -.87980860E+03  d E =-.879809E+03
   5 F= -.88008054E+03 E0= -.88008054E+03  d E =-.880081E+03
   6 F= -.88007761E+03 E0= -.88007761E+03  d E =-.880078E+03
   7 F= -.88010100E+03 E0= -.88010100E+03  d E =-.880101E+03
   8 F= -.88008170E+03 E0= -.88008170E+03  d E =-.880082E+03
   9 F= -.88009591E+03 E0= -.88009591E+03  d E =-.880096E+03
  10 F= -.88007658E+03 E0= -.88007658E+03  d E =-.880077E+03
  11 F= -.88005507E+03 E0= -.88005507E+03  d E =-.880055E+03
  12 F= -.88013123E+03 E0= -.88013123E+03  d E =-.880131E+03
  13 F= -.88009689E+03 E0= -.88009689E+03  d E =-.880097E+03
  14 F= -.88013986E+03 E0= -.88013986E+03  d E =-.880140E+03
  15 F= -.88012669E+03 E0= -.88012669E+03  d E =-.880127E+03
  16 F= -.88013975E+03 E0= -.88013975E+03  d E =-.880140E+03
  17 F= -.88012650E+03 E0= -.88012650E+03  d E =-.880127E+03
  18 F= -.88014107E+03 E0= -.88014107E+03  d E =-.880141E+03
  19 F= -.88012792E+03 E0= -.88012792E+03  d E =-.880128E+03
  20 F= -.88014232E+03 E0= -.88014232E+03  d E =-.880142E+03
  21 F= -.88013161E+03 E0= -.88013161E+03  d E =-.880132E+03
   1 F= -.88013167E+03 E0= -.88013167E+03  d E =-.228689E-70

       N       E                     dE             d eps       ncg     rms          rms(c)
DAV:   1    -0.880131880772E+03   -0.88013E+03   -0.37848E-03   808   0.153E-01    0.636E-02
DAV:   2    -0.880131685218E+03    0.19555E-03   -0.50571E-03   872   0.212E-01    0.634E-02
DAV:   3    -0.880131698481E+03   -0.13264E-04   -0.37118E-04   448   0.105E-01    0.327E-02
DAV:   4    -0.880131671675E+03    0.26806E-04   -0.11982E-03   528   0.913E-02
   1 F= -.88013167E+03 E0= -.88013167E+03  d E =-.228689E-70

  free  energy   TOTEN  =      -880.13167168 eV
  energy  without entropy=     -880.13167168  energy(sigma->0) =     -880.13167168
```

At this charge every ion could keep its nominal one. It started from the perfect crystal's positions, slightly shaken. In 23 steps F fell by 0.90 eV, E0 ended at −880.1317 eV, and the largest force ended at 0.303 eV/Å. Its electrons are even in number, and this run had no unpaired spins. The relaxation and the second sampling of k took 49 min of wall time on 16 CPU cores.

Its atoms are O 1 to 53, F 54, Cr 55 to 69 and La 70 to 75. These are the relaxed atoms nearest to the defect, and any others that moved far.

| Atom | From the defect (Å) | Offset x, y, z (Å) | Moved (Å) |
|---|---|---|---|
| F54 (the defect's) | 0.00 | 0.00 0.00 0.00 | 0.08 |
| Cr69 | 1.71 | −1.63 0.00 −0.51 | 0.06 |
| O53 | 2.68 | −2.55 0.00 0.82 | 0.07 |
| O48 | 2.71 | −1.94 −1.36 −1.33 | 0.06 |
| O39 | 2.71 | −1.94 1.34 −1.33 | 0.06 |
| O17 | 2.76 | 1.09 0.00 2.53 | 0.08 |
| O38 | 2.78 | 0.81 1.74 −2.01 | 0.11 |
| O42 | 2.78 | 0.81 −1.75 −2.01 | 0.11 |
| O6 | 3.29 | −1.09 −1.70 2.60 | 0.10 |
| O2 | 3.29 | −1.09 1.70 2.60 | 0.09 |
| Cr61 | 3.34 | 0.49 −1.59 2.90 | 0.05 |
| Cr63 | 3.34 | 0.49 1.59 2.90 | 0.05 |
| Cr58 | 3.38 | 2.39 1.61 −1.76 | 0.11 |
| Cr56 | 3.39 | 2.40 −1.62 −1.77 | 0.11 |

VASP's levels round the last filled one were these, in eV.

```
 k-point     1 :       0.2300   -0.2300   -0.2500
  band No.  band energies     occupation
    295       0.5076      2.00000
    296       0.5166      2.00000
    297       0.5751      2.00000
    298       0.5931      2.00000
    299       0.6058      2.00000
    300       0.6370      2.00000
    301       2.7409      0.00000
    302       2.7811      0.00000
    303       3.1257      0.00000
    304       3.2161      0.00000
    305       3.2796      0.00000
    306       3.3300      0.00000
```

The mean potential at the atoms differs from the perfect cell's so that +0.045 eV is added to each, and the perfect cell's highest filled level, 0.570 eV, is taken away. The shares are from VASP's projections on the atoms.

| Band | Level (eV) | Filling | Atoms spanned | Largest shares |
|---|---|---|---|---|
| 300 | 0.11 | 1.00 | 9.5 | O36 22%, O26 20%, O18 6% |
| 301 | 2.22 | 0.00 | 2.1 | Cr69 68%, O53 12%, O39 6% |
| 302 | 2.26 | 0.00 | 2.3 | Cr69 65%, O48 10%, O39 10% |

VASP's potentials at the atoms were these, in eV.

```
       1 -76.7870       2 -76.8888       3 -76.4565       4 -76.8162       5 -76.8270
       6 -76.8848       7 -76.8549       8 -76.5307       9 -76.8742      10 -76.9533
      11 -76.8689      12 -76.9968      13 -76.4149      14 -77.2063      15 -76.8156
      16 -76.8751      17 -77.2854      18 -76.4744      19 -76.8637      20 -76.7988
      21 -76.4171      22 -76.9046      23 -76.8757      24 -76.7800      25 -76.8620
      26 -76.5234      27 -76.9996      28 -76.7924      29 -76.9494      30 -76.8412
      31 -76.4438      32 -77.2875      33 -76.8257      34 -76.8758      35 -77.1558
      36 -76.5072      37 -76.8499      38 -76.8864      39 -77.7891      40 -76.8819
      41 -76.9052      42 -76.8804      43 -76.7509      44 -77.0099      45 -76.9761
      46 -76.9741      47 -76.9496      48 -77.8023      49 -77.3082      50 -76.8538
      51 -76.7621      52 -77.2849      53 -77.8332      54 -82.4918      55-161.6606
      56-161.7137      57-161.6436      58-161.6966      59-161.2309      60-161.6817
      61-161.7099      62-161.7206      63-161.7179      64-161.2309      65-161.7197
      66-161.5957      67-161.7239      68-161.6126      69-162.5968      70-106.1613
      71-106.1200      72-106.2205      73-106.2099      74-106.2004      75-106.2128
```

The point-charge model gives +0.204 eV for the images. Beyond 5.72 Å the 20 far atoms' potentials differ from the model's by +0.025 V, with a scatter of 0.039 V. So E_corr = 0.204 − (+1)(0.025) = +0.180 eV.

E_defect − E_perfect = −880.1317 − (−879.3450) = −0.787 eV.

With the second sampling of k the same atoms gave this.

```
   1 F= -.88008840E+03 E0= -.88008840E+03  d E =-.180181E-81
```

There the difference is −880.0884 − (−879.2980) = −0.790 eV. The error bar is √(0.004² + 0.039² + 0.017²), which is rounded to 0.04 eV.

Against the pure elements, with E_F = 0, E_f = −0.787 + (0.180) + (−5.676) − (−2.857) + (+1)(−0.074) = −3.50 ± 0.04 eV. It becomes −3.50 + (0.00) − (−2.25) = −1.25 eV when O-rich and −3.50 + (−0.15) − (−2.38) = −1.27 eV when O-poor.

##### Charge 0

VASP printed this energy after each step of the relaxation, in eV, and then these last iterations.

```
   1 F= -.87660012E+03 E0= -.87660012E+03  d E =-.224949E-46  mag=     1.0000
   1 F= -.87637362E+03 E0= -.87637362E+03  d E =-.876374E+03  mag=     1.0000
   2 F= -.87719545E+03 E0= -.87719545E+03  d E =-.877195E+03  mag=     1.0000
   3 F= -.87624853E+03 E0= -.87624853E+03  d E =-.876249E+03  mag=     1.0000
   4 F= -.87734131E+03 E0= -.87734131E+03  d E =-.877341E+03  mag=     1.0000
   5 F= -.87680574E+03 E0= -.87680574E+03  d E =-.876806E+03  mag=     1.0000
   6 F= -.87740761E+03 E0= -.87740761E+03  d E =-.877408E+03  mag=     1.0000
   7 F= -.87726552E+03 E0= -.87726552E+03  d E =-.877266E+03  mag=     1.0000
   8 F= -.87745274E+03 E0= -.87745274E+03  d E =-.877453E+03  mag=     1.0000
   9 F= -.87740795E+03 E0= -.87740795E+03  d E =-.877408E+03  mag=     1.0000
  10 F= -.87749260E+03 E0= -.87749260E+03  d E =-.877493E+03  mag=     1.0000
  11 F= -.87742854E+03 E0= -.87742854E+03  d E =-.877429E+03  mag=     1.0000
  12 F= -.87751100E+03 E0= -.87751100E+03  d E =-.877511E+03  mag=     1.0000
  13 F= -.87746206E+03 E0= -.87746206E+03  d E =-.877462E+03  mag=     1.0000
  14 F= -.87751856E+03 E0= -.87751856E+03  d E =-.877519E+03  mag=     1.0000
  15 F= -.87749051E+03 E0= -.87749051E+03  d E =-.877491E+03  mag=     1.0000
  16 F= -.87752280E+03 E0= -.87752280E+03  d E =-.877523E+03  mag=     1.0000
  17 F= -.87749483E+03 E0= -.87749483E+03  d E =-.877495E+03  mag=     1.0000
  18 F= -.87751247E+03 E0= -.87751247E+03  d E =-.877512E+03  mag=     1.0000
  19 F= -.87749685E+03 E0= -.87749685E+03  d E =-.877497E+03  mag=     1.0000
  20 F= -.87750079E+03 E0= -.87750079E+03  d E =-.877501E+03  mag=     1.0000
  21 F= -.87746792E+03 E0= -.87746792E+03  d E =-.877468E+03  mag=     1.0000
   1 F= -.87750423E+03 E0= -.87750423E+03  d E =-.279958E-87  mag=     1.0000
   1 F= -.87752569E+03 E0= -.87752569E+03  d E =-.628049E-69  mag=     1.0000

       N       E                     dE             d eps       ncg     rms          rms(c)
DAV:   1    -0.877525639705E+03   -0.87753E+03   -0.14789E-03   800   0.187E-01    0.563E-02
DAV:   2    -0.877525674617E+03   -0.34911E-04   -0.39553E-04   736   0.133E-01    0.540E-02
DAV:   3    -0.877525694787E+03   -0.20171E-04   -0.22090E-04   680   0.973E-02
   1 F= -.87752569E+03 E0= -.87752569E+03  d E =-.628049E-69  mag=     1.0000

  free  energy   TOTEN  =      -877.52569479 eV
  energy  without entropy=     -877.52569479  energy(sigma->0) =     -877.52569479
```

It has 1 electron more than the nominal charges would give. It started from PET-MAD's structure, with the bonds round one or two ions bent to hold the extra charge, slightly shaken. In 24 steps F fell by 0.93 eV, E0 ended at −877.5257 eV, and the largest force ended at 0.169 eV/Å. The cell's moment is 1.00 μB. The relaxation and the second sampling of k took 115 min of wall time on 16 CPU cores.

Its atoms are O 1 to 53, F 54, Cr 55 to 69 and La 70 to 75. These are the relaxed atoms nearest to the defect, and any others that moved far or hold much spin, with the moments that VASP found in their spheres.

| Atom | From the defect (Å) | Offset x, y, z (Å) | Moved (Å) | Moment (μB) |
|---|---|---|---|---|
| F54 (the defect's) | 0.00 | 0.00 0.00 0.00 | 0.15 | 0.03 |
| Cr69 | 1.75 | −1.61 −0.01 −0.67 | 0.10 | 0.90 |
| O53 | 2.68 | −2.57 −0.01 0.76 | 0.06 | 0.06 |
| O17 | 2.77 | 1.16 −0.01 2.51 | 0.06 | 0.00 |
| O48 | 2.77 | −1.92 −1.48 −1.35 | 0.07 | −0.04 |
| O39 | 2.78 | −1.94 1.44 −1.38 | 0.06 | −0.04 |
| O38 | 2.88 | 0.89 1.70 −2.15 | 0.03 | 0.00 |
| O42 | 2.90 | 0.90 −1.72 −2.15 | 0.04 | 0.00 |
| O2 | 3.24 | −1.04 1.68 2.57 | 0.05 | 0.00 |
| O6 | 3.25 | −1.03 −1.71 2.56 | 0.06 | 0.00 |
| Cr61 | 3.29 | 0.55 −1.62 2.81 | 0.03 | 0.01 |
| Cr63 | 3.29 | 0.55 1.59 2.83 | 0.02 | 0.01 |
| O7 | 3.47 | 2.83 1.97 −0.37 | 0.02 | 0.00 |
| O10 | 3.47 | 1.31 −2.64 1.83 | 0.02 | 0.00 |

VASP's levels round the last filled one were these, in eV.

```
 spin component 1
 k-point     1 :       0.2300   -0.2300   -0.2500
  band No.  band energies     occupation
    296       0.4765      1.00000
    297       0.5201      1.00000
    298       0.5331      1.00000
    299       0.5417      1.00000
    300       0.5686      1.00000
    301       2.5142      1.00000
    302       3.0958      0.00000
    303       3.1925      0.00000
    304       3.2483      0.00000
    305       3.3060      0.00000
    306       3.3263      0.00000
    307       3.3793      0.00000
 spin component 2
 k-point     1 :       0.2300   -0.2300   -0.2500
  band No.  band energies     occupation
    295       0.4475      1.00000
    296       0.4816      1.00000
    297       0.5200      1.00000
    298       0.5330      1.00000
    299       0.5417      1.00000
    300       0.5686      1.00000
    301       3.1050      0.00000
    302       3.1954      0.00000
    303       3.2720      0.00000
    304       3.3187      0.00000
    305       3.3317      0.00000
    306       3.4106      0.00000
```

The mean potential at the atoms differs from the perfect cell's so that −0.013 eV is added to each, and the perfect cell's highest filled level, 0.570 eV, is taken away. The shares are from VASP's projections on the atoms.

| Spin | Band | Level (eV) | Filling | Atoms spanned | Largest shares |
|---|---|---|---|---|---|
| up | 301 | 1.93 | 1.00 | 2.2 | Cr69 64%, O53 16%, F54 6% |
| up | 302 | 2.51 | 0.00 | 23.3 | Cr67 7%, Cr65 7%, Cr62 7% |
| down | 300 | −0.01 | 1.00 | 9.9 | O18 21%, O8 20%, O36 8% |
| down | 301 | 2.52 | 0.00 | 22.3 | Cr62 7%, Cr60 7%, Cr67 7% |

E_defect − E_perfect = −877.5257 − (−879.3450) = 1.819 eV.

With the second sampling of k the same atoms gave this.

```
   1 F= -.87747422E+03 E0= -.87747422E+03  d E =-.515216E-46  mag=     1.0000
```

There the difference is −877.4742 − (−879.2980) = 1.824 eV. The error bar is √(0.005² + 0.006²), which is rounded to 0.01 eV.

Against the pure elements, with E_F = 0, E_f = 1.819 + (−5.676) − (−2.857) = −1.00 ± 0.01 eV. It becomes −1.00 + (0.00) − (−2.25) = 1.25 eV when O-rich and −1.00 + (−0.15) − (−2.38) = 1.23 eV when O-poor.

##### Charge −1, with two parallel spins

VASP printed this energy after each step of the relaxation, in eV, and then these last iterations.

```
   1 F= -.87443373E+03 E0= -.87443373E+03  d E =-.480051E-06  mag=     2.0000
   1 F= -.87416485E+03 E0= -.87416485E+03  d E =-.874165E+03  mag=     2.0000
   2 F= -.87441834E+03 E0= -.87441834E+03  d E =-.874418E+03  mag=     2.0000
   3 F= -.87441211E+03 E0= -.87441211E+03  d E =-.874412E+03  mag=     2.0000
   4 F= -.87440702E+03 E0= -.87440702E+03  d E =-.874407E+03  mag=     2.0000
   5 F= -.87438751E+03 E0= -.87438751E+03  d E =-.874388E+03  mag=     2.0000
   6 F= -.87440543E+03 E0= -.87440543E+03  d E =-.874405E+03  mag=     2.0000
   7 F= -.87434872E+03 E0= -.87434872E+03  d E =-.874349E+03  mag=     2.0000
   8 F= -.87442906E+03 E0= -.87442906E+03  d E =-.874429E+03  mag=     2.0000
   9 F= -.87438603E+03 E0= -.87438603E+03  d E =-.874386E+03  mag=     2.0000
  10 F= -.87444501E+03 E0= -.87444501E+03  d E =-.874445E+03  mag=     2.0000
  11 F= -.87441803E+03 E0= -.87441803E+03  d E =-.874418E+03  mag=     2.0000
  12 F= -.87445665E+03 E0= -.87445665E+03  d E =-.874457E+03  mag=     2.0000
  13 F= -.87443085E+03 E0= -.87443085E+03  d E =-.874431E+03  mag=     2.0000
  14 F= -.87445427E+03 E0= -.87445427E+03  d E =-.874454E+03  mag=     2.0000
  15 F= -.87438188E+03 E0= -.87438188E+03  d E =-.874382E+03  mag=     2.0000
  16 F= -.87445585E+03 E0= -.87445585E+03  d E =-.874456E+03  mag=     2.0000
  17 F= -.87443856E+03 E0= -.87443856E+03  d E =-.874439E+03  mag=     2.0000
  18 F= -.87441418E+03 E0= -.87441418E+03  d E =-.874414E+03  mag=     2.0000
  19 F= -.87445050E+03 E0= -.87445050E+03  d E =-.874451E+03  mag=     2.0000
   1 F= -.87445498E+03 E0= -.87445498E+03  d E =-.110041E-06  mag=     2.0000

       N       E                     dE             d eps       ncg     rms          rms(c)
DAV:   1    -0.874455201950E+03   -0.87446E+03   -0.46050E-03   836   0.312E-01    0.120E-01
DAV:   2    -0.874455339895E+03   -0.13795E-03   -0.23228E-03   744   0.196E-01    0.118E-01
DAV:   3    -0.874454979033E+03    0.36086E-03   -0.23620E-03   736   0.156E-01
   1 F= -.87445498E+03 E0= -.87445498E+03  d E =-.110041E-06  mag=     2.0000

  free  energy   TOTEN  =      -874.45497903 eV
  energy  without entropy=     -874.45497892  energy(sigma->0) =     -874.45497898
```

It started from the neutral state's atoms. In 21 steps F fell by 0.02 eV, E0 ended at −874.4550 eV, and the largest force ended at 0.239 eV/Å. The cell's moment was held at 2.00 μB. The relaxation and the second sampling of k took 130 min of wall time on 16 CPU cores.

Its atoms are O 1 to 53, F 54, Cr 55 to 69 and La 70 to 75. These are the relaxed atoms nearest to the defect, and any others that moved far or hold much spin, with the moments that VASP found in their spheres.

| Atom | From the defect (Å) | Offset x, y, z (Å) | Moved (Å) | Moment (μB) |
|---|---|---|---|---|
| F54 (the defect's) | 0.00 | 0.00 0.00 0.00 | 0.16 | 0.03 |
| Cr69 | 1.75 | −1.62 −0.01 −0.66 | 0.08 | 0.93 |
| O53 | 2.70 | −2.59 0.00 0.77 | 0.05 | 0.06 |
| O17 | 2.78 | 1.11 −0.01 2.55 | 0.04 | −0.01 |
| O39 | 2.79 | −1.95 1.44 −1.37 | 0.05 | −0.04 |
| O48 | 2.79 | −1.95 −1.46 −1.36 | 0.06 | −0.04 |
| O38 | 2.88 | 0.87 1.70 −2.16 | 0.04 | −0.01 |
| O42 | 2.88 | 0.87 −1.70 −2.16 | 0.05 | −0.01 |
| O2 | 3.26 | −1.07 1.69 2.57 | 0.05 | −0.01 |
| O6 | 3.27 | −1.07 −1.71 2.57 | 0.03 | −0.01 |
| Cr63 | 3.30 | 0.52 1.60 2.84 | 0.01 | 0.09 |
| Cr61 | 3.31 | 0.52 −1.62 2.84 | 0.01 | 0.09 |
| O12 | 3.46 | 1.29 2.62 1.86 | 0.01 | −0.01 |
| O7 | 3.46 | 2.81 1.98 −0.37 | 0.02 | 0.00 |
| Cr65 | 6.24 | 4.26 1.57 4.27 | 0.02 | 0.10 |

VASP's levels round the last filled one were these, in eV.

```
 spin component 1
 k-point     1 :       0.2300   -0.2300   -0.2500
  band No.  band energies     occupation
    297       0.5272      1.00000
    298       0.5371      1.00000
    299       0.5525      1.00000
    300       0.5750      1.00000
    301       2.5185      1.00000
    302       3.0329      1.00000
    303       3.1688      0.00000
    304       3.2149      0.00000
    305       3.2741      0.00000
    306       3.3195      0.00000
    307       3.3402      0.00000
    308       3.4284      0.00000
 spin component 2
 k-point     1 :       0.2300   -0.2300   -0.2500
  band No.  band energies     occupation
    295       0.4822      1.00000
    296       0.5112      1.00000
    297       0.5219      1.00000
    298       0.5317      1.00000
    299       0.5457      1.00000
    300       0.5689      1.00000
    301       3.2617      0.00000
    302       3.3137      0.00000
    303       3.3862      0.00000
    304       3.4202      0.00000
    305       3.4648      0.00000
    306       3.5109      0.00000
```

The mean potential at the atoms differs from the perfect cell's so that −0.079 eV is added to each, and the perfect cell's highest filled level, 0.570 eV, is taken away. The shares are from VASP's projections on the atoms.

| Spin | Band | Level (eV) | Filling | Atoms spanned | Largest shares |
|---|---|---|---|---|---|
| up | 301 | 1.87 | 1.00 | 2.2 | Cr69 64%, O53 16%, F54 5% |
| up | 302 | 2.38 | 1.00 | 23.7 | Cr65 6%, Cr56 6%, Cr67 6% |
| up | 303 | 2.52 | 0.00 | 22.8 | Cr65 7%, Cr67 7%, Cr66 6% |
| down | 300 | −0.08 | 1.00 | 13.2 | O36 18%, O26 16%, O8 7% |
| down | 301 | 2.61 | 0.00 | 21.8 | Cr66 7%, Cr68 7%, Cr62 7% |

The orbital that holds the electron, or part of it, spans 23.7 atoms and lies near the conduction band's edge, so the electron has gone to the band. From this start the defect doesn't localise that carrier, so this isn't counted as a charge state of its own. The carrier is taken as free, which leaves out any weaker binding.

##### Charge −1, another start

VASP printed this energy after each step of the relaxation, in eV, and then these last iterations.

```
   1 F= -.87383427E+03 E0= -.87382302E+03  d E =-.224992E-01
   1 F= -.87360007E+03 E0= -.87359614E+03  d E =-.873600E+03
   2 F= -.87389112E+03 E0= -.87388353E+03  d E =-.873891E+03
   3 F= -.87362965E+03 E0= -.87362964E+03  d E =-.873630E+03
   4 F= -.87391357E+03 E0= -.87390748E+03  d E =-.873914E+03
   5 F= -.87323410E+03 E0= -.87323409E+03  d E =-.873234E+03
   6 F= -.87387689E+03 E0= -.87387160E+03  d E =-.873877E+03
   7 F= -.87395721E+03 E0= -.87395203E+03  d E =-.873957E+03
   8 F= -.87391819E+03 E0= -.87391509E+03  d E =-.873918E+03
   9 F= -.87396849E+03 E0= -.87396435E+03  d E =-.873968E+03
  10 F= -.87393778E+03 E0= -.87393369E+03  d E =-.873938E+03
  11 F= -.87397574E+03 E0= -.87397130E+03  d E =-.873976E+03
  12 F= -.87392441E+03 E0= -.87391972E+03  d E =-.873924E+03
  13 F= -.87397168E+03 E0= -.87396739E+03  d E =-.873972E+03
  14 F= -.87391415E+03 E0= -.87390971E+03  d E =-.873914E+03
  15 F= -.87398015E+03 E0= -.87397557E+03  d E =-.873980E+03
  16 F= -.87392227E+03 E0= -.87391816E+03  d E =-.873922E+03
  17 F= -.87397919E+03 E0= -.87397440E+03  d E =-.873979E+03
  18 F= -.87394261E+03 E0= -.87393795E+03  d E =-.873943E+03
   1 F= -.87398442E+03 E0= -.87398011E+03  d E =-.862015E-02
   1 F= -.87391166E+03 E0= -.87390662E+03  d E =-.100717E-01
   1 F= -.87398535E+03 E0= -.87398050E+03  d E =-.970343E-02
   1 F= -.87397619E+03 E0= -.87397150E+03  d E =-.937977E-02

       N       E                     dE             d eps       ncg     rms          rms(c)
DAV:   1    -0.873980349320E+03   -0.87398E+03   -0.15227E-02   560   0.359E-01    0.416E+00
DAV:   2    -0.873974550171E+03    0.57991E-02   -0.79168E-03   432   0.265E-01    0.357E-01
DAV:   3    -0.873976192170E+03   -0.16420E-02   -0.11537E-03   392   0.178E-01
   1 F= -.87397619E+03 E0= -.87397150E+03  d E =-.937977E-02

  free  energy   TOTEN  =      -873.97619217 eV
  energy  without entropy=     -873.96681240  energy(sigma->0) =     -873.97150229
```

It started from the neutral state's atoms. In 23 steps F fell by 0.14 eV, E0 ended at −873.9715 eV, and the largest force ended at 0.566 eV/Å. Its electrons are even in number, and this run had no unpaired spins. The relaxation and the second sampling of k took 222 min of wall time on 16 CPU cores.

Its atoms are O 1 to 53, F 54, Cr 55 to 69 and La 70 to 75. These are the relaxed atoms nearest to the defect, and any others that moved far.

| Atom | From the defect (Å) | Offset x, y, z (Å) | Moved (Å) |
|---|---|---|---|
| F54 (the defect's) | 0.00 | 0.00 0.00 0.00 | 0.11 |
| Cr69 | 1.73 | −1.65 0.01 −0.53 | 0.05 |
| O53 | 2.71 | −2.58 −0.01 0.83 | 0.05 |
| O48 | 2.75 | −1.96 −1.36 −1.36 | 0.06 |
| O39 | 2.76 | −1.97 1.37 −1.36 | 0.03 |
| O17 | 2.78 | 1.07 0.01 2.56 | 0.03 |
| O38 | 2.80 | 0.81 1.74 −2.04 | 0.08 |
| O42 | 2.81 | 0.82 −1.75 −2.05 | 0.07 |
| O6 | 3.28 | −1.11 −1.69 2.59 | 0.09 |
| O2 | 3.29 | −1.11 1.69 2.59 | 0.08 |
| Cr61 | 3.33 | 0.48 −1.59 2.88 | 0.05 |
| Cr63 | 3.36 | 0.47 1.62 2.90 | 0.04 |
| Cr58 | 3.40 | 2.40 1.62 −1.77 | 0.09 |
| O7 | 3.40 | 2.75 1.98 −0.23 | 0.11 |

VASP's levels round the last filled one were these, in eV.

```
 k-point     1 :       0.2300   -0.2300   -0.2500
  band No.  band energies     occupation
    296       0.5415      2.00000
    297       0.5462      2.00000
    298       0.5855      2.00000
    299       0.5966      2.00000
    300       0.6142      2.00000
    301       3.1582      1.81487
    302       3.1957      0.18513
    303       3.2759      0.00000
    304       3.2911      0.00000
    305       3.3747      0.00000
    306       3.4016      0.00000
    307       3.4240      0.00000
```

The mean potential at the atoms differs from the perfect cell's so that −0.080 eV is added to each, and the perfect cell's highest filled level, 0.570 eV, is taken away. The shares are from VASP's projections on the atoms.

| Band | Level (eV) | Filling | Atoms spanned | Largest shares |
|---|---|---|---|---|
| 301 | 2.51 | 0.91 | 20 | Cr69 13%, Cr58 6%, Cr56 6% |
| 302 | 2.55 | 0.09 | 2.2 | Cr69 66%, O53 10%, O48 5% |

The orbital that holds the electron, or part of it, spans 20 atoms and lies near the conduction band's edge, so the electron has gone to the band. From this start the defect doesn't localise that carrier, so this isn't counted as a charge state of its own. The carrier is taken as free, which leaves out any weaker binding.

##### Its transition levels

Its lowest states cross where E_F = (−1.00 − (−3.50))/1 = 2.50 eV, from +1 to 0.

#### The Nb-on-Cr substitute, on site Cr1

##### Charge +1

VASP printed this energy after each step of the relaxation, in eV, and then these last iterations.

```
   1 F= -.88942215E+03 E0= -.88941214E+03  d E =-.200323E-01
   1 F= -.88892841E+03 E0= -.88892018E+03  d E =-.888928E+03
   2 F= -.88947308E+03 E0= -.88946351E+03  d E =-.889473E+03
   3 F= -.88939032E+03 E0= -.88938004E+03  d E =-.889390E+03
   4 F= -.88951957E+03 E0= -.88950884E+03  d E =-.889520E+03
   5 F= -.88949749E+03 E0= -.88948649E+03  d E =-.889497E+03
   6 F= -.88953613E+03 E0= -.88952514E+03  d E =-.889536E+03
   7 F= -.88955982E+03 E0= -.88954923E+03  d E =-.889560E+03
   8 F= -.88957637E+03 E0= -.88956734E+03  d E =-.889576E+03
   9 F= -.88958693E+03 E0= -.88957885E+03  d E =-.889587E+03
  10 F= -.88960039E+03 E0= -.88959257E+03  d E =-.889600E+03
  11 F= -.88959178E+03 E0= -.88958500E+03  d E =-.889592E+03
  12 F= -.88962473E+03 E0= -.88961837E+03  d E =-.889625E+03
  13 F= -.88961658E+03 E0= -.88961165E+03  d E =-.889617E+03
  14 F= -.88963614E+03 E0= -.88963201E+03  d E =-.889636E+03
  15 F= -.88961417E+03 E0= -.88960859E+03  d E =-.889614E+03
  16 F= -.88965800E+03 E0= -.88965390E+03  d E =-.889658E+03
  17 F= -.88966200E+03 E0= -.88965827E+03  d E =-.889662E+03
  18 F= -.88966627E+03 E0= -.88966331E+03  d E =-.889666E+03
  19 F= -.88966731E+03 E0= -.88966469E+03  d E =-.889667E+03
  20 F= -.88967277E+03 E0= -.88967055E+03  d E =-.889673E+03
  21 F= -.88968338E+03 E0= -.88968201E+03  d E =-.889683E+03
  22 F= -.88971564E+03 E0= -.88971523E+03  d E =-.889716E+03
  23 F= -.89001572E+03 E0= -.89001572E+03  d E =-.890016E+03
  24 F= -.88974178E+03 E0= -.88974178E+03  d E =-.889742E+03
  25 F= -.89028897E+03 E0= -.89028897E+03  d E =-.890289E+03
  26 F= -.89047709E+03 E0= -.89047709E+03  d E =-.890477E+03
  27 F= -.89072710E+03 E0= -.89072710E+03  d E =-.890727E+03
  28 F= -.89048847E+03 E0= -.89048847E+03  d E =-.890488E+03
  29 F= -.89089774E+03 E0= -.89089774E+03  d E =-.890898E+03
  30 F= -.89064975E+03 E0= -.89064975E+03  d E =-.890650E+03
  31 F= -.89095770E+03 E0= -.89095770E+03  d E =-.890958E+03
  32 F= -.89088831E+03 E0= -.89088831E+03  d E =-.890888E+03
  33 F= -.89097861E+03 E0= -.89097861E+03  d E =-.890979E+03
  34 F= -.89098194E+03 E0= -.89098194E+03  d E =-.890982E+03
  35 F= -.89094934E+03 E0= -.89094934E+03  d E =-.890949E+03
  36 F= -.89100066E+03 E0= -.89100066E+03  d E =-.891001E+03
  37 F= -.89097950E+03 E0= -.89097950E+03  d E =-.890980E+03
  38 F= -.89101292E+03 E0= -.89101292E+03  d E =-.891013E+03
  39 F= -.89101444E+03 E0= -.89101444E+03  d E =-.891014E+03
  40 F= -.89101592E+03 E0= -.89101592E+03  d E =-.891016E+03
  41 F= -.89102016E+03 E0= -.89102016E+03  d E =-.891020E+03
  42 F= -.89101329E+03 E0= -.89101329E+03  d E =-.891013E+03
  43 F= -.89102202E+03 E0= -.89102202E+03  d E =-.891022E+03
  44 F= -.89100808E+03 E0= -.89100808E+03  d E =-.891008E+03
  45 F= -.89102426E+03 E0= -.89102426E+03  d E =-.891024E+03
  46 F= -.89101198E+03 E0= -.89101198E+03  d E =-.891012E+03
  47 F= -.89102892E+03 E0= -.89102892E+03  d E =-.891029E+03
  48 F= -.89101950E+03 E0= -.89101950E+03  d E =-.891020E+03
  49 F= -.89103033E+03 E0= -.89103033E+03  d E =-.891030E+03
  50 F= -.89102288E+03 E0= -.89102288E+03  d E =-.891023E+03
  51 F= -.89103081E+03 E0= -.89103081E+03  d E =-.891031E+03
  52 F= -.89102076E+03 E0= -.89102076E+03  d E =-.891021E+03
  53 F= -.89103142E+03 E0= -.89103142E+03  d E =-.891031E+03
  54 F= -.89102485E+03 E0= -.89102485E+03  d E =-.891025E+03
   1 F= -.89102487E+03 E0= -.89102487E+03  d E =-.961013E-52

       N       E                     dE             d eps       ncg     rms          rms(c)
DAV:   1    -0.891025031941E+03   -0.89103E+03   -0.17710E-03   616   0.927E-02    0.436E-02
DAV:   2    -0.891024861267E+03    0.17067E-03   -0.11855E-03   520   0.119E-01    0.226E-02
DAV:   3    -0.891024869119E+03   -0.78515E-05   -0.12147E-04   384   0.559E-02    0.112E-02
DAV:   4    -0.891024874310E+03   -0.51910E-05   -0.42969E-05   360   0.374E-02
   1 F= -.89102487E+03 E0= -.89102487E+03  d E =-.961013E-52

  free  energy   TOTEN  =      -891.02487431 eV
  energy  without entropy=     -891.02487431  energy(sigma->0) =     -891.02487431
```

It has 2 holes more than the nominal charges would give. It started from the neutral state's atoms. In 56 steps F fell by 1.60 eV, E0 ended at −891.0249 eV, and the largest force ended at 0.211 eV/Å. Its electrons are even in number, and this run had no unpaired spins. The relaxation and the second sampling of k took 113 min of wall time on 16 CPU cores.

Its atoms are O 1 to 54, Cr 55 to 68, Nb 69 and La 70 to 75. These are the relaxed atoms nearest to the defect, and any others that moved far.

| Atom | From the defect (Å) | Offset x, y, z (Å) | Moved (Å) |
|---|---|---|---|
| Nb69 (the defect's) | 0.00 | 0.00 0.00 0.00 | 0.52 |
| O41 | 1.78 | 0.00 0.44 −1.73 | 0.42 |
| O51 | 1.80 | 1.74 −0.12 0.48 | 0.64 |
| O50 | 1.95 | −0.53 −1.88 0.08 | 0.20 |
| O47 | 2.11 | −0.51 1.81 0.94 | 1.03 |
| O25 | 2.54 | −2.50 0.26 −0.30 | 0.65 |
| O42 | 3.23 | −0.55 2.18 2.32 | 0.62 |
| O5 | 3.34 | −2.01 0.03 2.67 | 0.12 |
| Cr66 | 3.40 | 0.23 −3.38 −0.31 | 0.12 |
| O46 | 3.59 | 2.05 1.85 2.30 | 0.54 |
| Cr63 | 3.71 | −3.28 −0.12 −1.73 | 0.27 |
| O37 | 3.75 | 1.82 −3.27 0.06 | 0.25 |
| O24 | 3.78 | 1.34 2.82 −2.13 | 0.12 |
| O31 | 3.80 | −1.59 3.14 −1.44 | 0.14 |
| La73 | 3.87 | −2.97 2.10 1.33 | 0.35 |
| O54 | 5.13 | 4.69 −1.81 0.99 | 0.46 |
| O2 | 5.13 | −4.85 0.17 −1.67 | 0.55 |
| O30 | 5.14 | −4.83 0.65 1.66 | 0.32 |
| O16 | 5.33 | 1.00 2.61 4.54 | 0.36 |
| O44 | 6.10 | −1.43 4.17 4.22 | 0.53 |

These pairs are much closer than any of their kind in the perfect crystal: O–O at 1.43 Å.

VASP's levels round the last filled one were these, in eV.

```
 k-point     1 :       0.2300   -0.2300   -0.2500
  band No.  band energies     occupation
    293       0.5527      2.00000
    294       0.5745      2.00000
    295       0.5975      2.00000
    296       0.6561      2.00000
    297       0.6807      2.00000
    298       0.7572      2.00000
    299       2.6051      0.00000
    300       2.7951      0.00000
    301       3.1460      0.00000
    302       3.2325      0.00000
    303       3.2904      0.00000
    304       3.3277      0.00000
```

The mean potential at the atoms differs from the perfect cell's so that +0.049 eV is added to each, and the perfect cell's highest filled level, 0.570 eV, is taken away. The shares are from VASP's projections on the atoms.

| Band | Level (eV) | Filling | Atoms spanned | Largest shares |
|---|---|---|---|---|
| 296 | 0.13 | 1.00 | 6.4 | O26 27%, O21 25%, O31 13% |
| 297 | 0.16 | 1.00 | 6.6 | O8 27%, O18 23%, O13 16% |
| 298 | 0.24 | 1.00 | 6.6 | O8 25%, O3 21%, O13 14% |
| 299 | 2.08 | 0.00 | 2.9 | Cr56 56%, O16 10%, O46 10% |
| 300 | 2.27 | 0.00 | 3.2 | Cr56 54%, O46 10%, Cr58 9% |

VASP's potentials at the atoms were these, in eV.

```
       1 -76.7910       2 -77.0951       3 -76.3766       4 -76.8010       5 -76.8309
       6 -76.9441       7 -77.0624       8 -76.3572       9 -76.8667      10 -76.9575
      11 -76.9730      12 -77.0897      13 -76.3216      14 -77.2143      15 -76.8403
      16 -77.8155      17 -77.3583      18 -76.3563      19 -76.9680      20 -76.9383
      21 -76.3966      22 -76.9992      23 -76.8604      24 -76.8178      25 -76.8800
      26 -76.4845      27 -77.0188      28 -76.8270      29 -76.9705      30 -76.9086
      31 -76.3692      32 -77.3493      33 -76.8210      34 -76.8910      35 -77.1955
      36 -76.4258      37 -76.5625      38 -77.0167      39 -76.7256      40 -76.5716
      41 -76.0726      42 -79.1926      43 -76.8662      44 -76.7856      45 -76.7271
      46 -78.0244      47 -78.2611      48 -77.0688      49 -76.7383      50 -76.7959
      51 -75.9758      52 -76.7324      53 -77.7747      54 -76.8564      55-161.6999
      56-162.3102      57-161.6127      58-161.7889      59-161.1169      60-161.6686
      61-161.7033      62-161.8031      63-161.8286      64-161.1919      65-161.5769
      66-161.4824      67-161.7091      68-161.5350      69 -43.6379      70-106.2598
      71-105.9751      72-106.1137      73-106.1014      74-106.1062      75-106.1533
```

The point-charge model gives +0.204 eV for the images. Beyond 5.72 Å the 24 far atoms' potentials differ from the model's by +0.093 V, with a scatter of 0.118 V. So E_corr = 0.204 − (+1)(0.093) = +0.112 eV.

E_defect − E_perfect = −891.0249 − (−879.3450) = −11.680 eV.

With the second sampling of k the same atoms gave this.

```
   1 F= -.89098779E+03 E0= -.89098779E+03  d E =-.256835E-13
```

There the difference is −890.9878 − (−879.2980) = −11.690 eV. The error bar is √(0.010² + 0.118² + 0.013²), which is rounded to 0.12 eV.

Against the pure elements, with E_F = 0, E_f = −11.680 + (0.112) + (−14.532) − (−24.536) + (+1)(−0.074) = −1.64 ± 0.12 eV. It becomes −1.64 + (−7.26) − (−9.86) = 0.96 eV when O-rich and −1.64 + (−6.90) − (−9.50) = 0.96 eV when O-poor.

##### Charge +1, another start, with two parallel spins

VASP printed this energy after each step of the relaxation, in eV, and then these last iterations.

```
   1 F= -.88995296E+03 E0= -.88994871E+03  d E =-.850479E-02  mag=     2.0000
   1 F= -.88974670E+03 E0= -.88974641E+03  d E =-.889747E+03  mag=     2.0000
   2 F= -.89000032E+03 E0= -.88999956E+03  d E =-.890000E+03  mag=     2.0000
   3 F= -.88993722E+03 E0= -.88993716E+03  d E =-.889937E+03  mag=     2.0000
   4 F= -.89002378E+03 E0= -.89002343E+03  d E =-.890024E+03  mag=     2.0000
   5 F= -.89001279E+03 E0= -.89001274E+03  d E =-.890013E+03  mag=     2.0000
   6 F= -.89003330E+03 E0= -.89003325E+03  d E =-.890033E+03  mag=     2.0000
   7 F= -.89000945E+03 E0= -.89000938E+03  d E =-.890009E+03  mag=     2.0000
   8 F= -.89004679E+03 E0= -.89004676E+03  d E =-.890047E+03  mag=     2.0000
   9 F= -.89004879E+03 E0= -.89004878E+03  d E =-.890049E+03  mag=     2.0000
  10 F= -.89004743E+03 E0= -.89004743E+03  d E =-.890047E+03  mag=     2.0000
  11 F= -.89005647E+03 E0= -.89005646E+03  d E =-.890056E+03  mag=     2.0000
  12 F= -.89004695E+03 E0= -.89004695E+03  d E =-.890047E+03  mag=     2.0000
  13 F= -.89006262E+03 E0= -.89006262E+03  d E =-.890063E+03  mag=     2.0000
  14 F= -.89004431E+03 E0= -.89004431E+03  d E =-.890044E+03  mag=     2.0000
  15 F= -.89007008E+03 E0= -.89007008E+03  d E =-.890070E+03  mag=     2.0000
  16 F= -.89003235E+03 E0= -.89003235E+03  d E =-.890032E+03  mag=     2.0000
  17 F= -.89007494E+03 E0= -.89007494E+03  d E =-.890075E+03  mag=     2.0000
  18 F= -.89008433E+03 E0= -.89008433E+03  d E =-.890084E+03  mag=     2.0000
  19 F= -.89007182E+03 E0= -.89007182E+03  d E =-.890072E+03  mag=     2.0000
   1 F= -.89007340E+03 E0= -.89007340E+03  d E =-.654616E-37  mag=     2.0000
   1 F= -.89010661E+03 E0= -.89010661E+03  d E =-.389737E-30  mag=     2.0000
   1 F= -.89008815E+03 E0= -.89008815E+03  d E =-.732283E-39  mag=     2.0000
   1 F= -.89012380E+03 E0= -.89012380E+03  d E =-.162170E-54  mag=     2.0000
   1 F= -.89009682E+03 E0= -.89009682E+03  d E =-.658351E-33  mag=     2.0000
   1 F= -.89013560E+03 E0= -.89013560E+03  d E =-.177423E-43  mag=     2.0000
   1 F= -.89012612E+03 E0= -.89012612E+03  d E =-.656117E-36  mag=     2.0000
   1 F= -.89014064E+03 E0= -.89014064E+03  d E =-.328772E-47  mag=     2.0000
   1 F= -.89012900E+03 E0= -.89012900E+03  d E =-.364868E-49  mag=     2.0000
   1 F= -.89014363E+03 E0= -.89014363E+03  d E =-.205463E-42  mag=     2.0000
   1 F= -.89013485E+03 E0= -.89013485E+03  d E =-.447174E-49  mag=     2.0000
   1 F= -.89014510E+03 E0= -.89014510E+03  d E =-.794007E-48  mag=     2.0000

       N       E                     dE             d eps       ncg     rms          rms(c)
...
DAV:  11    -0.890145593834E+03   -0.53763E-03   -0.68076E-03  1736   0.188E-01    0.784E-02
DAV:  12    -0.890145275736E+03    0.31810E-03   -0.90073E-03  1648   0.222E-01    0.607E-02
DAV:  13    -0.890145086996E+03    0.18874E-03   -0.28526E-03  1272   0.129E-01    0.383E-02
DAV:  14    -0.890145326077E+03   -0.23908E-03   -0.34942E-03  1224   0.122E-01    0.463E-02
DAV:  15    -0.890145114829E+03    0.21125E-03   -0.31989E-03  1216   0.128E-01    0.296E-02
DAV:  16    -0.890145102243E+03    0.12586E-04   -0.44639E-04   872   0.684E-02
   1 F= -.89014510E+03 E0= -.89014510E+03  d E =-.794007E-48  mag=     2.0000

  free  energy   TOTEN  =      -890.14510224 eV
  energy  without entropy=     -890.14510224  energy(sigma->0) =     -890.14510224
```

It has 2 holes more than the nominal charges would give. It started from the neutral state's atoms. In 32 steps F fell by 0.19 eV, E0 ended at −890.1451 eV, and the largest force ended at 0.108 eV/Å. The cell's moment was held at 2.00 μB. The relaxation and the second sampling of k took 156 min of wall time on 16 CPU cores.

Its atoms are O 1 to 54, Cr 55 to 68, Nb 69 and La 70 to 75. These are the relaxed atoms nearest to the defect, and any others that moved far or hold much spin, with the moments that VASP found in their spheres.

| Atom | From the defect (Å) | Offset x, y, z (Å) | Moved (Å) | Moment (μB) |
|---|---|---|---|---|
| Nb69 (the defect's) | 0.00 | 0.00 0.00 0.00 | 0.25 | −0.05 |
| O41 | 1.81 | −0.39 0.11 −1.76 | 0.31 | 0.05 |
| O51 | 1.81 | 1.79 0.02 0.28 | 0.33 | 0.04 |
| O50 | 1.95 | −0.60 −1.76 0.56 | 0.08 | 0.00 |
| O47 | 1.97 | −1.05 1.41 0.88 | 0.63 | 0.64 |
| O24 | 2.83 | 0.80 2.43 −1.20 | 0.51 | 0.33 |
| O25 | 3.07 | −3.04 0.41 0.13 | 0.47 | 0.13 |
| O46 | 3.12 | 1.15 1.60 2.42 | 0.32 | 0.02 |
| Cr66 | 3.36 | −0.06 −3.35 0.14 | 0.07 | 0.00 |
| O37 | 3.78 | 1.55 −3.43 0.38 | 0.03 | 0.00 |
| Cr65 | 3.84 | 2.45 2.74 −1.09 | 0.30 | −0.08 |
| La71 | 3.86 | −0.98 1.94 −3.19 | 0.23 | 0.00 |
| Cr63 | 3.92 | −3.70 −0.09 −1.30 | 0.16 | −0.02 |
| O40 | 3.93 | −0.43 −3.65 −1.40 | 0.10 | 0.00 |
| O52 | 3.98 | 2.92 2.67 0.44 | 0.35 | 0.01 |
| O31 | 4.05 | −2.07 3.24 −1.26 | 0.54 | 0.10 |
| O26 | 4.08 | 0.08 4.08 0.07 | 0.49 | 0.41 |
| O28 | 4.15 | 3.25 1.67 −1.97 | 0.40 | 0.09 |
| La73 | 4.23 | −3.11 2.02 2.02 | 0.32 | −0.01 |
| O35 | 5.41 | 2.82 4.29 −1.71 | 0.37 | 0.01 |
| O2 | 5.44 | −5.28 0.16 −1.31 | 0.38 | 0.01 |
| O30 | 5.57 | −5.08 0.60 2.21 | 0.31 | 0.00 |
| O49 | 5.67 | 4.57 −3.31 −0.51 | 0.34 | 0.00 |

VASP's levels round the last filled one were these, in eV.

```
 spin component 1
 k-point     1 :       0.2300   -0.2300   -0.2500
  band No.  band energies     occupation
    294       0.4532      1.00000
    295       0.4781      1.00000
    296       0.5226      1.00000
    297       0.5568      1.00000
    298       0.6096      1.00000
    299       0.6492      1.00000
    300       3.0143      0.00000
    301       3.0537      0.00000
    302       3.1894      0.00000
    303       3.2562      0.00000
    304       3.3267      0.00000
    305       3.3655      0.00000
 spin component 2
 k-point     1 :       0.2300   -0.2300   -0.2500
  band No.  band energies     occupation
    292       0.4630      1.00000
    293       0.5000      1.00000
    294       0.5303      1.00000
    295       0.5762      1.00000
    296       0.6178      1.00000
    297       0.7075      1.00000
    298       1.3038      0.00000
    299       1.7991      0.00000
    300       3.0256      0.00000
    301       3.0607      0.00000
    302       3.1983      0.00000
    303       3.2573      0.00000
```

The mean potential at the atoms differs from the perfect cell's so that +0.041 eV is added to each, and the perfect cell's highest filled level, 0.570 eV, is taken away. The shares are from VASP's projections on the atoms.

| Spin | Band | Level (eV) | Filling | Atoms spanned | Largest shares |
|---|---|---|---|---|---|
| up | 299 | 0.12 | 1.00 | 7.1 | O41 26%, O51 24%, O12 6% |
| up | 300 | 2.48 | 0.00 | 4.4 | Cr65 42%, Cr67 19%, O24 6% |
| down | 297 | 0.18 | 1.00 | 5.6 | O41 31%, O51 27%, O12 6% |
| down | 298 | 0.77 | 0.00 | 6.2 | O26 27%, O24 23%, O31 11% |
| down | 299 | 1.27 | 0.00 | 3 | O47 56%, O25 10%, Cr63 5% |

VASP's potentials at the atoms were these, in eV.

```
       1 -76.9000       2 -77.0334       3 -76.4688       4 -76.9171       5 -76.8468
       6 -76.8716       7 -76.9031       8 -76.5970       9 -76.9493      10 -76.8804
      11 -76.9816      12 -77.0371      13 -76.4378      14 -77.2878      15 -76.8242
      16 -76.9487      17 -77.2501      18 -76.5675      19 -76.8630      20 -77.0634
      21 -76.9971      22 -76.8672      23 -76.9024      24 -77.4648      25 -77.0036
      26 -77.2826      27 -77.0053      28 -77.4348      29 -76.9803      30 -77.0745
      31 -77.2240      32 -77.2644      33 -76.8847      34 -76.8278      35 -77.5931
      36 -76.9958      37 -76.5975      38 -76.9014      39 -76.5254      40 -76.6801
      41 -75.8974      42 -77.0043      43 -77.0743      44 -76.5806      45 -76.7531
      46 -77.0037      47 -76.9487      48 -76.9715      49 -76.5149      50 -76.8459
      51 -75.8197      52 -77.2477      53 -77.3241      54 -76.5459      55-161.6824
      56-161.7585      57-161.7445      58-161.7128      59-161.2695      60-161.7109
      61-161.6758      62-161.7100      63-161.7556      64-161.7876      65-162.0168
      66-161.5246      67-161.8275      68-161.2897      69 -43.4018      70-106.2322
      71-106.1163      72-106.2623      73-106.0653      74-106.0999      75-106.1862
```

The point-charge model gives +0.204 eV for the images. Beyond 5.72 Å the 23 far atoms' potentials differ from the model's by +0.126 V, with a scatter of 0.113 V. So E_corr = 0.204 − (+1)(0.126) = +0.078 eV.

E_defect − E_perfect = −890.1451 − (−879.3450) = −10.800 eV.

With the second sampling of k the same atoms gave this.

```
   1 F= -.89011864E+03 E0= -.89011864E+03  d E =-.261588E-34  mag=     2.0000
```

There the difference is −890.1186 − (−879.2980) = −10.821 eV. The error bar is √(0.021² + 0.113² + 0.005²), which is rounded to 0.12 eV.

Against the pure elements, with E_F = 0, E_f = −10.800 + (0.078) + (−14.532) − (−24.536) + (+1)(−0.074) = −0.79 ± 0.12 eV. It becomes −0.79 + (−7.26) − (−9.86) = 1.81 eV when O-rich and −0.79 + (−6.90) − (−9.50) = 1.81 eV when O-poor. The first start shown for this charge has a formation energy lower by 0.846 eV, and that one counts.

##### Charge 0

VASP printed this energy after each step of the relaxation, in eV, and then these last iterations.

```
   1 F= -.88853304E+03 E0= -.88853303E+03  d E =-.128892E-04  mag=     1.0043
   1 F= -.88849917E+03 E0= -.88849917E+03  d E =-.888499E+03  mag=     1.0003
   2 F= -.88893859E+03 E0= -.88893823E+03  d E =-.888939E+03  mag=     1.0001
   1 F= -.88878358E+03 E0= -.88878358E+03  d E =-.564549E-13  mag=     1.0000
   1 F= -.88910169E+03 E0= -.88910169E+03  d E =-.606075E-08  mag=     1.0001
   1 F= -.88904324E+03 E0= -.88904324E+03  d E =-.171743E-50  mag=     0.9999
   1 F= -.88919056E+03 E0= -.88919056E+03  d E =-.478246E-12  mag=     1.0001
   1 F= -.88920555E+03 E0= -.88920555E+03  d E =-.484707E-83  mag=     1.0000
   1 F= -.88922211E+03 E0= -.88922211E+03  d E =-.214491E-62  mag=     1.0000
   1 F= -.88919668E+03 E0= -.88919668E+03  d E =-.278288E-54  mag=     1.0000
   1 F= -.88927772E+03 E0= -.88927772E+03  d E =-.123605E-99  mag=     0.9999
   1 F= -.88929530E+03 E0= -.88929530E+03  d E =-.841022E-11  mag=     1.0000
   1 F= -.88930017E+03 E0= -.88930017E+03  d E =-.970543E-12  mag=     0.9999
   1 F= -.88931017E+03 E0= -.88931017E+03  d E =-.561539E-14  mag=     1.0000
   1 F= -.88930952E+03 E0= -.88930952E+03  d E =-.687570E-11  mag=     1.0000
   1 F= -.88932536E+03 E0= -.88932536E+03  d E =-.535642E-16  mag=     1.0003
   1 F= -.88931762E+03 E0= -.88931762E+03  d E =-.589756E-86  mag=     1.0000
   1 F= -.88933985E+03 E0= -.88933985E+03  d E =-.102981E-97  mag=     1.0000
   1 F= -.88932673E+03 E0= -.88932673E+03  d E =-.710463E-12  mag=     1.0000
   1 F= -.88934951E+03 E0= -.88934951E+03  d E =-.196051E-13  mag=     1.0000
   1 F= -.88932068E+03 E0= -.88932068E+03  d E =-.109878E-75  mag=     1.0000
   1 F= -.88935849E+03 E0= -.88935849E+03  d E =-.298255E-98  mag=     1.0000
   1 F= -.88934676E+03 E0= -.88934676E+03  d E =-.166965E-90  mag=     1.0003
   1 F= -.88935905E+03 E0= -.88935905E+03  d E =-.169192-102  mag=     1.0000
   1 F= -.88933894E+03 E0= -.88933894E+03  d E =-.294765E-90  mag=     1.0000
   1 F= -.88936368E+03 E0= -.88936368E+03  d E =-.517305E-11  mag=     1.0000
   1 F= -.88936027E+03 E0= -.88936027E+03  d E =-.446711E-87  mag=     1.0000
   1 F= -.88936548E+03 E0= -.88936548E+03  d E =-.310188-100  mag=     1.0000

       N       E                     dE             d eps       ncg     rms          rms(c)
...
DAV:   5    -0.889367851255E+03    0.38799E-02   -0.12300E-01  2424   0.122E+00    0.418E-01
DAV:   6    -0.889365616581E+03    0.22347E-02   -0.19306E-02  2216   0.774E-01    0.245E-01
DAV:   7    -0.889365951524E+03   -0.33494E-03   -0.12380E-02  2440   0.371E-01    0.155E-01
DAV:   8    -0.889365685811E+03    0.26571E-03   -0.78382E-03  2176   0.309E-01    0.112E-01
DAV:   9    -0.889365491446E+03    0.19437E-03   -0.29360E-03  1384   0.192E-01    0.673E-02
DAV:  10    -0.889365482831E+03    0.86155E-05   -0.95423E-04   976   0.115E-01
   1 F= -.88936548E+03 E0= -.88936548E+03  d E =-.310188-100  mag=     1.0000

  free  energy   TOTEN  =      -889.36548283 eV
  energy  without entropy=     -889.36548283  energy(sigma->0) =     -889.36548283
```

It has 1 hole more than the nominal charges would give. It started from PET-MAD's structure, with the bonds round one or two ions bent to hold the extra charge, slightly shaken. In 28 steps F fell by 0.83 eV, E0 ended at −889.3655 eV, and the largest force ended at 0.089 eV/Å. The cell's moment is 1.00 μB. The relaxation and the second sampling of k took 128 min of wall time on 16 CPU cores.

Its atoms are O 1 to 54, Cr 55 to 68, Nb 69 and La 70 to 75. These are the relaxed atoms nearest to the defect, and any others that moved far or hold much spin, with the moments that VASP found in their spheres.

| Atom | From the defect (Å) | Offset x, y, z (Å) | Moved (Å) | Moment (μB) |
|---|---|---|---|---|
| Nb69 (the defect's) | 0.00 | 0.00 0.00 0.00 | 0.11 | −0.06 |
| O41 | 1.80 | −0.29 0.23 −1.76 | 0.22 | 0.02 |
| O51 | 1.81 | 1.78 0.00 0.30 | 0.15 | 0.05 |
| O47 | 1.96 | −0.80 1.57 0.86 | 0.61 | 0.65 |
| O50 | 1.96 | −0.63 −1.78 0.52 | 0.16 | 0.00 |
| O25 | 2.91 | −2.87 0.49 0.06 | 0.50 | 0.09 |
| O46 | 3.22 | 1.31 1.79 2.33 | 0.24 | 0.04 |
| Cr66 | 3.31 | 0.02 −3.31 0.07 | 0.10 | 0.00 |
| O24 | 3.37 | 1.09 2.73 −1.64 | 0.10 | 0.00 |
| O37 | 3.69 | 1.63 −3.29 0.32 | 0.07 | 0.00 |
| Cr63 | 3.83 | −3.58 0.04 −1.37 | 0.18 | −0.02 |
| O5 | 3.87 | −2.18 0.22 3.19 | 0.05 | 0.00 |
| La71 | 3.89 | −0.84 2.10 −3.16 | 0.11 | 0.00 |
| O40 | 3.90 | −0.29 −3.59 −1.49 | 0.08 | 0.00 |
| O31 | 3.95 | −1.81 3.29 −1.21 | 0.32 | 0.01 |
| O2 | 5.35 | −5.16 0.29 −1.36 | 0.43 | 0.01 |

VASP's levels round the last filled one were these, in eV.

```
 spin component 1
 k-point     1 :       0.2300   -0.2300   -0.2500
  band No.  band energies     occupation
    294       0.4847      1.00000
    295       0.5038      1.00000
    296       0.5448      1.00000
    297       0.5615      1.00000
    298       0.5681      1.00000
    299       0.6139      1.00000
    300       3.0999      0.00000
    301       3.1744      0.00000
    302       3.2509      0.00000
    303       3.2876      0.00000
    304       3.3425      0.00000
    305       3.3986      0.00000
 spin component 2
 k-point     1 :       0.2300   -0.2300   -0.2500
  band No.  band energies     occupation
    293       0.4932      1.00000
    294       0.5162      1.00000
    295       0.5497      1.00000
    296       0.5670      1.00000
    297       0.5869      1.00000
    298       0.6415      1.00000
    299       1.6500      0.00000
    300       3.1028      0.00000
    301       3.1772      0.00000
    302       3.2551      0.00000
    303       3.2895      0.00000
    304       3.3500      0.00000
```

The mean potential at the atoms differs from the perfect cell's so that −0.012 eV is added to each, and the perfect cell's highest filled level, 0.570 eV, is taken away. The shares are from VASP's projections on the atoms.

| Spin | Band | Level (eV) | Filling | Atoms spanned | Largest shares |
|---|---|---|---|---|---|
| up | 299 | 0.03 | 1.00 | 11.9 | O41 19%, O51 15%, O26 9% |
| up | 300 | 2.52 | 0.00 | 17.9 | Cr55 11%, Cr57 10%, Cr63 8% |
| down | 298 | 0.06 | 1.00 | 9.5 | O41 22%, O51 19%, O26 6% |
| down | 299 | 1.07 | 0.00 | 2.7 | O47 59%, O25 7%, O51 6% |

E_defect − E_perfect = −889.3655 − (−879.3450) = −10.021 eV.

With the second sampling of k the same atoms gave this.

```
   1 F= -.88933020E+03 E0= -.88933020E+03  d E =-.174665E-64  mag=     1.0000
```

There the difference is −889.3302 − (−879.2980) = −10.032 eV. The error bar is √(0.012² + 0.006²), which is rounded to 0.02 eV.

Against the pure elements, with E_F = 0, E_f = −10.021 + (−14.532) − (−24.536) = −0.02 ± 0.02 eV. It becomes −0.02 + (−7.26) − (−9.86) = 2.58 eV when O-rich and −0.02 + (−6.90) − (−9.50) = 2.58 eV when O-poor.

##### Charge −1

VASP printed this energy after each step of the relaxation, in eV, and then these last iterations.

```
   1 F= -.88182692E+03 E0= -.88182692E+03  d E =-.726944E-94
   1 F= -.88818533E+03 E0= -.88818533E+03  d E =-.888185E+03
   2 F= -.88750023E+03 E0= -.88750023E+03  d E =-.887500E+03
   3 F= -.88827158E+03 E0= -.88827158E+03  d E =-.888272E+03
   4 F= -.88815761E+03 E0= -.88815761E+03  d E =-.888158E+03
   5 F= -.88830121E+03 E0= -.88830121E+03  d E =-.888301E+03
   6 F= -.88828851E+03 E0= -.88828851E+03  d E =-.888289E+03
   7 F= -.88829727E+03 E0= -.88829727E+03  d E =-.888297E+03
   8 F= -.88822699E+03 E0= -.88822699E+03  d E =-.888227E+03
   9 F= -.88829872E+03 E0= -.88829872E+03  d E =-.888299E+03
  10 F= -.88829149E+03 E0= -.88829149E+03  d E =-.888291E+03
  11 F= -.88830625E+03 E0= -.88830625E+03  d E =-.888306E+03
  12 F= -.88828616E+03 E0= -.88828616E+03  d E =-.888286E+03
   1 F= -.88830612E+03 E0= -.88830612E+03  d E =-.238245E-14

       N       E                     dE             d eps       ncg     rms          rms(c)
...
DAV:  12    -0.888306338119E+03   -0.25833E-03   -0.34943E-03  1040   0.191E-01    0.118E-01
DAV:  13    -0.888307083205E+03   -0.74509E-03   -0.89965E-03   968   0.231E-01    0.117E-01
DAV:  14    -0.888306123759E+03    0.95945E-03   -0.10855E-02   864   0.252E-01    0.688E-02
DAV:  15    -0.888306489937E+03   -0.36618E-03   -0.77113E-03   872   0.208E-01    0.611E-02
DAV:  16    -0.888306090329E+03    0.39961E-03   -0.70526E-03   856   0.215E-01    0.323E-02
DAV:  17    -0.888306118062E+03   -0.27733E-04   -0.55951E-04   440   0.932E-02
   1 F= -.88830612E+03 E0= -.88830612E+03  d E =-.238245E-14

  free  energy   TOTEN  =      -888.30611806 eV
  energy  without entropy=     -888.30611806  energy(sigma->0) =     -888.30611806
```

At this charge every ion could keep its nominal one. It started from the perfect crystal's positions, slightly shaken. In 14 steps F fell by 6.48 eV, E0 ended at −888.3061 eV, and the largest force ended at 0.569 eV/Å. Its electrons are even in number, and this run had no unpaired spins. The relaxation and the second sampling of k took 36 min of wall time on 16 CPU cores.

Its atoms are O 1 to 54, Cr 55 to 68, Nb 69 and La 70 to 75. These are the relaxed atoms nearest to the defect, and any others that moved far.

| Atom | From the defect (Å) | Offset x, y, z (Å) | Moved (Å) |
|---|---|---|---|
| Nb69 (the defect's) | 0.00 | 0.00 0.00 0.00 | 0.05 |
| O47 | 1.82 | −0.86 1.30 0.94 | 0.30 |
| O41 | 1.83 | −0.34 0.31 −1.77 | 0.20 |
| O51 | 1.83 | 1.81 0.03 0.31 | 0.20 |
| O50 | 1.99 | −0.66 −1.82 0.49 | 0.23 |
| Cr66 | 3.31 | 0.00 −3.31 0.00 | 0.12 |
| O25 | 3.39 | −3.37 0.37 0.05 | 0.01 |
| O46 | 3.39 | 1.43 1.98 2.35 | 0.09 |
| O24 | 3.51 | 1.09 2.88 −1.68 | 0.03 |
| O37 | 3.68 | 1.61 −3.30 0.25 | 0.08 |
| La71 | 3.86 | −0.89 2.14 −3.09 | 0.04 |
| O31 | 3.90 | −1.81 3.29 −1.07 | 0.14 |
| O40 | 3.91 | −0.32 −3.56 −1.57 | 0.07 |
| O5 | 3.94 | −2.29 0.24 3.19 | 0.06 |

VASP's levels round the last filled one were these, in eV.

```
 k-point     1 :       0.2300   -0.2300   -0.2500
  band No.  band energies     occupation
    294       0.5296      2.00000
    295       0.5468      2.00000
    296       0.6051      2.00000
    297       0.6261      2.00000
    298       0.7219      2.00000
    299       0.8735      2.00000
    300       3.0797      0.00000
    301       3.1792      0.00000
    302       3.2141      0.00000
    303       3.2927      0.00000
    304       3.3305      0.00000
    305       3.3573      0.00000
```

The mean potential at the atoms differs from the perfect cell's so that −0.047 eV is added to each, and the perfect cell's highest filled level, 0.570 eV, is taken away. The shares are from VASP's projections on the atoms.

| Band | Level (eV) | Filling | Atoms spanned | Largest shares |
|---|---|---|---|---|
| 298 | 0.11 | 1.00 | 8.7 | O51 21%, O41 20%, O47 15% |
| 299 | 0.26 | 1.00 | 5.7 | O51 27%, O41 22%, O47 21% |
| 300 | 2.46 | 0.00 | 16 | Cr57 13%, Cr55 13%, Cr67 8% |

VASP's potentials at the atoms were these, in eV.

```
       1 -77.0053       2 -76.8855       3 -76.5268       4 -77.0145       5 -77.0263
       6 -76.9321       7 -76.9397       8 -76.5897       9 -77.0993      10 -76.9630
      11 -77.1156      12 -76.9051      13 -76.4775      14 -77.4315      15 -76.9657
      16 -76.8757      17 -77.2894      18 -76.6042      19 -76.9364      20 -76.9761
      21 -76.4709      22 -76.9591      23 -76.9813      24 -76.9430      25 -76.8797
      26 -76.5280      27 -77.0487      28 -76.9523      29 -77.0738      30 -77.0251
      31 -76.4737      32 -77.3636      33 -76.9298      34 -76.8691      35 -77.3441
      36 -76.5088      37 -76.7066      38 -76.9697      39 -76.4989      40 -76.7566
      41 -75.4830      42 -76.8922      43 -76.9629      44 -76.5598      45 -76.8237
      46 -76.9344      47 -75.5179      48 -77.0021      49 -76.4688      50 -76.8599
      51 -75.4747      52 -76.9069      53 -77.3445      54 -76.5322      55-161.8165
      56-161.6609      57-161.8255      58-161.7514      59-161.3008      60-161.7721
      61-161.7162      62-161.7651      63-161.6707      64-161.2424      65-161.7239
      66-161.6023      67-161.7700      68-161.2623      69 -42.8592      70-106.1810
      71-105.8885      72-106.1712      73-105.8038      74-105.8630      75-106.2125
```

The point-charge model gives +0.204 eV for the images. Beyond 5.72 Å the 26 far atoms' potentials differ from the model's by −0.003 V, with a scatter of 0.045 V. So E_corr = 0.204 − (−1)(−0.003) = +0.201 eV.

E_defect − E_perfect = −888.3061 − (−879.3450) = −8.961 eV.

With the second sampling of k the same atoms gave this.

```
   1 F= -.88826643E+03 E0= -.88826643E+03  d E =-.238404E-79
```

There the difference is −888.2664 − (−879.2980) = −8.968 eV. The error bar is √(0.007² + 0.045² + 0.006²), which is rounded to 0.05 eV.

Against the pure elements, with E_F = 0, E_f = −8.961 + (0.201) + (−14.532) − (−24.536) + (−1)(−0.074) = 1.32 ± 0.05 eV. It becomes 1.32 + (−7.26) − (−9.86) = 3.92 eV when O-rich and 1.32 + (−6.90) − (−9.50) = 3.92 eV when O-poor.

##### Its transition levels

Its lowest states cross where E_F = (1.32 − (−1.64))/2 = 1.48 eV, from +1 to −1.

#### The H interstitial, from void 6

##### Charge +1

VASP printed this energy after each step of the relaxation, in eV, and then these last iterations.

```
   1 F= -.88576764E+03 E0= -.88576764E+03  d E =-.670385E-13
   1 F= -.88496747E+03 E0= -.88496747E+03  d E =-.884967E+03
   2 F= -.88591524E+03 E0= -.88591524E+03  d E =-.885915E+03
   3 F= -.88573148E+03 E0= -.88573148E+03  d E =-.885731E+03
   4 F= -.88597995E+03 E0= -.88597995E+03  d E =-.885980E+03
   5 F= -.88590322E+03 E0= -.88590322E+03  d E =-.885903E+03
   6 F= -.88599826E+03 E0= -.88599826E+03  d E =-.885998E+03
   7 F= -.88598241E+03 E0= -.88598241E+03  d E =-.885982E+03
   8 F= -.88599946E+03 E0= -.88599946E+03  d E =-.885999E+03
   9 F= -.88598023E+03 E0= -.88598023E+03  d E =-.885980E+03
  10 F= -.88600440E+03 E0= -.88600440E+03  d E =-.886004E+03
  11 F= -.88597312E+03 E0= -.88597312E+03  d E =-.885973E+03
  12 F= -.88601171E+03 E0= -.88601171E+03  d E =-.886012E+03
  13 F= -.88600475E+03 E0= -.88600475E+03  d E =-.886005E+03
  14 F= -.88601419E+03 E0= -.88601419E+03  d E =-.886014E+03
  15 F= -.88600212E+03 E0= -.88600212E+03  d E =-.886002E+03
  16 F= -.88601466E+03 E0= -.88601466E+03  d E =-.886015E+03
  17 F= -.88599735E+03 E0= -.88599735E+03  d E =-.885997E+03
  18 F= -.88601663E+03 E0= -.88601663E+03  d E =-.886017E+03
  19 F= -.88600177E+03 E0= -.88600177E+03  d E =-.886002E+03
   1 F= -.88600175E+03 E0= -.88600175E+03  d E =-.120545E-82

       N       E                     dE             d eps       ncg     rms          rms(c)
...
DAV:   3    -0.886002497584E+03   -0.36184E-03   -0.89484E-03  1000   0.290E-01    0.817E-02
DAV:   4    -0.886001749766E+03    0.74782E-03   -0.78508E-03   848   0.202E-01    0.228E-02
DAV:   5    -0.886003062938E+03   -0.13132E-02   -0.11684E-02   752   0.208E-01    0.898E-02
DAV:   6    -0.886001937521E+03    0.11254E-02   -0.57316E-03   816   0.172E-01    0.483E-02
DAV:   7    -0.886001752197E+03    0.18532E-03   -0.17690E-03   592   0.792E-02    0.195E-02
DAV:   8    -0.886001751779E+03    0.41845E-06   -0.21781E-04   400   0.557E-02
   1 F= -.88600175E+03 E0= -.88600175E+03  d E =-.120545E-82

  free  energy   TOTEN  =      -886.00175178 eV
  energy  without entropy=     -886.00175178  energy(sigma->0) =     -886.00175178
```

At this charge every ion could keep its nominal one. It started from PET-MAD's structure, slightly shaken. In 21 steps F fell by 0.23 eV, E0 ended at −886.0018 eV, and the largest force ended at 0.358 eV/Å. Its electrons are even in number, and this run had no unpaired spins. The relaxation and the second sampling of k took 21 min of wall time on 16 CPU cores.

Its atoms are H 1, O 2 to 55, Cr 56 to 70 and La 71 to 76. These are the relaxed atoms nearest to the defect, and any others that moved far.

| Atom | From the defect (Å) | Offset x, y, z (Å) | Moved (Å) |
|---|---|---|---|
| H1 (the defect's) | 0.00 | 0.00 0.00 0.00 |  |
| O40 | 0.98 | 0.98 −0.07 0.02 | 0.43 |
| O52 | 2.07 | −1.55 0.32 1.33 | 0.21 |
| Cr70 | 2.36 | 1.57 −1.42 1.04 | 0.13 |
| O29 | 2.52 | 0.14 2.21 −1.21 | 0.05 |
| O55 | 2.87 | 0.70 −1.34 2.43 | 0.05 |
| O53 | 3.20 | −0.28 2.92 1.29 | 0.04 |
| La73 | 3.20 | 2.22 1.12 −2.01 | 0.17 |
| O50 | 3.21 | 1.34 −2.89 0.39 | 0.17 |
| La75 | 3.24 | 0.21 1.19 3.01 | 0.19 |
| O34 | 3.32 | 0.25 0.28 −3.30 | 0.04 |
| Cr67 | 3.33 | −0.63 3.26 −0.25 | 0.03 |
| Cr66 | 3.38 | −3.18 0.25 1.14 | 0.15 |
| O45 | 3.55 | 3.08 −1.15 1.35 | 0.30 |

VASP's levels round the last filled one were these, in eV.

```
 k-point     1 :       0.2300   -0.2300   -0.2500
  band No.  band energies     occupation
    295       0.5231      2.00000
    296       0.5510      2.00000
    297       0.6009      2.00000
    298       0.6208      2.00000
    299       0.6407      2.00000
    300       0.6585      2.00000
    301       3.0067      0.00000
    302       3.1735      0.00000
    303       3.2385      0.00000
    304       3.2726      0.00000
    305       3.3187      0.00000
    306       3.3540      0.00000
```

The mean potential at the atoms differs from the perfect cell's so that +0.010 eV is added to each, and the perfect cell's highest filled level, 0.570 eV, is taken away. The shares are from VASP's projections on the atoms.

| Band | Level (eV) | Filling | Atoms spanned | Largest shares |
|---|---|---|---|---|
| 300 | 0.10 | 1.00 | 9.3 | O27 22%, O37 20%, O25 7% |
| 301 | 2.45 | 0.00 | 3.7 | Cr70 51%, O55 7%, O45 6% |

VASP's potentials at the atoms were these, in eV.

```
       1 -39.5906       2 -76.7439       3 -76.8445       4 -76.4333       5 -76.7579
       6 -76.7466       7 -76.8167       8 -76.8677       9 -76.5179      10 -76.7659
      11 -76.9036      12 -76.8472      13 -76.9072      14 -76.4077      15 -77.1469
      16 -76.7094      17 -76.8664      18 -77.2442      19 -76.4546      20 -76.8557
      21 -76.7914      22 -76.3853      23 -76.8773      24 -76.8972      25 -76.7388
      26 -76.8045      27 -76.4969      28 -76.9857      29 -76.7665      30 -76.9738
      31 -76.8173      32 -76.3704      33 -77.2836      34 -76.8327      35 -76.8110
      36 -77.1563      37 -76.5067      38 -76.8383      39 -76.8732      40 -77.7978
      41 -76.8862      42 -76.9704      43 -76.8586      44 -76.7753      45 -77.4641
      46 -76.9608      47 -76.9281      48 -77.0022      49 -76.9344      50 -77.2992
      51 -77.2906      52 -76.8429      53 -76.7153      54 -77.2615      55 -77.3241
      56-161.5727      57-161.6872      58-161.5745      59-161.6828      60-161.2094
      61-161.6999      62-161.6494      63-161.7029      64-161.6530      65-161.1969
      66-161.7435      67-161.5674      68-161.6805      69-161.6025      70-161.9820
      71-106.1311      72-106.0968      73-106.1998      74-106.2539      75-106.1778
      76-106.1567
```

The point-charge model gives +0.204 eV for the images. Beyond 5.72 Å the 26 far atoms' potentials differ from the model's by +0.006 V, with a scatter of 0.052 V. So E_corr = 0.204 − (+1)(0.006) = +0.199 eV.

E_defect − E_perfect = −886.0018 − (−879.3450) = −6.657 eV.

With the second sampling of k the same atoms gave this.

```
   1 F= -.88596551E+03 E0= -.88596551E+03  d E =-.281735E-18
```

There the difference is −885.9655 − (−879.2980) = −6.667 eV. The error bar is √(0.011² + 0.052² + 0.021²), which is rounded to 0.06 eV.

Against the pure elements, with E_F = 0, E_f = −6.657 + (0.199) − (−3.410) + (+1)(−0.074) = −3.12 ± 0.06 eV. It becomes −3.12 − (−1.62) = −1.50 eV when O-rich and −3.12 − (−1.55) = −1.57 eV when O-poor.

##### Charge 0

VASP printed this energy after each step of the relaxation, in eV, and then these last iterations.

```
   1 F= -.88256038E+03 E0= -.88256038E+03  d E =-.142644E-07  mag=    -0.9999
   1 F= -.88202448E+03 E0= -.88202448E+03  d E =-.882024E+03  mag=    -1.0004
   2 F= -.88296377E+03 E0= -.88296377E+03  d E =-.882964E+03  mag=    -1.0000
   3 F= -.88228218E+03 E0= -.88228218E+03  d E =-.882282E+03  mag=    -1.0000
   4 F= -.88305610E+03 E0= -.88305610E+03  d E =-.883056E+03  mag=    -1.0000
   5 F= -.88306404E+03 E0= -.88306404E+03  d E =-.883064E+03  mag=    -0.9999
   6 F= -.88312170E+03 E0= -.88312170E+03  d E =-.883122E+03  mag=    -0.9999
   7 F= -.88310285E+03 E0= -.88310285E+03  d E =-.883103E+03  mag=    -1.0000
   8 F= -.88314482E+03 E0= -.88314482E+03  d E =-.883145E+03  mag=    -1.0000
   9 F= -.88306579E+03 E0= -.88306579E+03  d E =-.883066E+03  mag=    -1.0000
  10 F= -.88316852E+03 E0= -.88316852E+03  d E =-.883169E+03  mag=    -1.0000
  11 F= -.88314745E+03 E0= -.88314745E+03  d E =-.883147E+03  mag=    -1.0000
  12 F= -.88317694E+03 E0= -.88317694E+03  d E =-.883177E+03  mag=    -1.0000
  13 F= -.88317168E+03 E0= -.88317168E+03  d E =-.883172E+03  mag=    -1.0000
  14 F= -.88317902E+03 E0= -.88317902E+03  d E =-.883179E+03  mag=    -1.0000
  15 F= -.88316764E+03 E0= -.88316764E+03  d E =-.883168E+03  mag=    -1.0000
  16 F= -.88318110E+03 E0= -.88318110E+03  d E =-.883181E+03  mag=    -1.0000
  17 F= -.88316649E+03 E0= -.88316649E+03  d E =-.883166E+03  mag=    -1.0000
  18 F= -.88318366E+03 E0= -.88318366E+03  d E =-.883184E+03  mag=    -1.0000
  19 F= -.88316526E+03 E0= -.88316526E+03  d E =-.883165E+03  mag=    -1.0000
  20 F= -.88318445E+03 E0= -.88318445E+03  d E =-.883184E+03  mag=    -1.0000
  21 F= -.88317077E+03 E0= -.88317077E+03  d E =-.883171E+03  mag=    -1.0000
   1 F= -.88317092E+03 E0= -.88317092E+03  d E =-.188932E-43  mag=    -1.0000

       N       E                     dE             d eps       ncg     rms          rms(c)
DAV:   1    -0.883170960634E+03   -0.88317E+03   -0.25722E-03  1376   0.125E-01    0.389E-02
DAV:   2    -0.883170946624E+03    0.14010E-04   -0.13950E-03  1024   0.103E-01    0.278E-02
DAV:   3    -0.883170920920E+03    0.25703E-04   -0.75470E-04   944   0.717E-02    0.156E-02
DAV:   4    -0.883170922566E+03   -0.16451E-05   -0.44242E-04   864   0.492E-02
   1 F= -.88317092E+03 E0= -.88317092E+03  d E =-.188932E-43  mag=    -1.0000

  free  energy   TOTEN  =      -883.17092257 eV
  energy  without entropy=     -883.17092257  energy(sigma->0) =     -883.17092257
```

It has 1 electron more than the nominal charges would give. It started from PET-MAD's structure, with the bonds round one or two ions bent to hold the extra charge, slightly shaken. In 23 steps F fell by 0.61 eV, E0 ended at −883.1709 eV, and the largest force ended at 0.341 eV/Å. The cell's moment is −1.00 μB. The relaxation and the second sampling of k took 95 min of wall time on 16 CPU cores.

Its atoms are H 1, O 2 to 55, Cr 56 to 70 and La 71 to 76. These are the relaxed atoms nearest to the defect, and any others that moved far or hold much spin, with the moments that VASP found in their spheres.

| Atom | From the defect (Å) | Offset x, y, z (Å) | Moved (Å) | Moment (μB) |
|---|---|---|---|---|
| H1 (the defect's) | 0.00 | 0.00 0.00 0.00 |  | −0.01 |
| O40 | 0.98 | 0.98 −0.05 −0.02 | 0.37 | −0.01 |
| O52 | 2.11 | −1.68 0.26 1.24 | 0.15 | 0.00 |
| Cr70 | 2.42 | 1.67 −1.47 0.95 | 0.09 | −0.89 |
| O29 | 2.59 | 0.06 2.21 −1.35 | 0.04 | 0.00 |
| O55 | 2.75 | 0.57 −1.36 2.32 | 0.13 | −0.05 |
| O53 | 3.02 | −0.31 2.77 1.17 | 0.08 | 0.00 |
| La75 | 3.03 | 0.21 0.99 2.86 | 0.09 | −0.01 |
| La73 | 3.15 | 2.15 1.06 −2.05 | 0.10 | 0.00 |
| Cr67 | 3.28 | −0.70 3.19 −0.33 | 0.03 | 0.00 |
| O50 | 3.29 | 1.35 −2.99 0.31 | 0.23 | 0.02 |
| O34 | 3.42 | 0.19 0.23 −3.40 | 0.06 | 0.00 |
| Cr66 | 3.48 | −3.30 0.22 1.08 | 0.06 | −0.01 |
| O45 | 3.63 | 3.12 −1.13 1.48 | 0.27 | 0.09 |

VASP's levels round the last filled one were these, in eV.

```
 spin component 1
 k-point     1 :       0.2300   -0.2300   -0.2500
  band No.  band energies     occupation
    295       0.5203      1.00000
    296       0.5419      1.00000
    297       0.5832      1.00000
    298       0.5884      1.00000
    299       0.6203      1.00000
    300       0.6788      1.00000
    301       3.1381      0.00000
    302       3.2291      0.00000
    303       3.3046      0.00000
    304       3.3543      0.00000
    305       3.3605      0.00000
    306       3.4311      0.00000
 spin component 2
 k-point     1 :       0.2300   -0.2300   -0.2500
  band No.  band energies     occupation
    296       0.5416      1.00000
    297       0.5830      1.00000
    298       0.5887      1.00000
    299       0.6200      1.00000
    300       0.6905      1.00000
    301       2.6042      1.00000
    302       3.1399      0.00000
    303       3.2228      0.00000
    304       3.2977      0.00000
    305       3.3472      0.00000
    306       3.3542      0.00000
    307       3.4262      0.00000
```

The mean potential at the atoms differs from the perfect cell's so that −0.059 eV is added to each, and the perfect cell's highest filled level, 0.570 eV, is taken away. The shares are from VASP's projections on the atoms.

| Spin | Band | Level (eV) | Filling | Atoms spanned | Largest shares |
|---|---|---|---|---|---|
| up | 300 | 0.05 | 1.00 | 4.5 | O55 40%, O45 23%, O50 9% |
| up | 301 | 2.51 | 0.00 | 20.6 | Cr66 10%, Cr68 9%, Cr62 7% |
| down | 301 | 1.97 | 1.00 | 2.3 | Cr70 64%, O55 13%, O50 6% |
| down | 302 | 2.51 | 0.00 | 21.5 | Cr66 10%, Cr68 9%, Cr62 7% |

E_defect − E_perfect = −883.1709 − (−879.3450) = −3.826 eV.

With the second sampling of k the same atoms gave this.

```
   1 F= -.88311495E+03 E0= -.88311495E+03  d E =-.288792E-14  mag=    -1.0000
```

There the difference is −883.1150 − (−879.2980) = −3.817 eV. The error bar is √(0.009² + 0.019²), which is rounded to 0.02 eV.

Against the pure elements, with E_F = 0, E_f = −3.826 − (−3.410) = −0.42 ± 0.02 eV. It becomes −0.42 − (−1.62) = 1.20 eV when O-rich and −0.42 − (−1.55) = 1.13 eV when O-poor.

##### Charge −1, started in void 1, away from the host's anions

VASP printed this energy after each step of the relaxation, in eV, and then these last iterations.

```
   1 F= -.87614695E+03 E0= -.87613740E+03  d E =-.190880E-01
   1 F= -.87382064E+03 E0= -.87381264E+03  d E =-.873821E+03
   2 F= -.87614452E+03 E0= -.87614452E+03  d E =-.876145E+03
   3 F= -.87605497E+03 E0= -.87604723E+03  d E =-.876055E+03
   1 F= -.87637529E+03 E0= -.87636674E+03  d E =-.170871E-01
   1 F= -.87614438E+03 E0= -.87614025E+03  d E =-.826413E-02
   1 F= -.87644957E+03 E0= -.87644133E+03  d E =-.164826E-01
   1 F= -.87650434E+03 E0= -.87650040E+03  d E =-.787453E-02
   1 F= -.87655192E+03 E0= -.87655171E+03  d E =-.417367E-03
   1 F= -.87661237E+03 E0= -.87661236E+03  d E =-.290681E-05
   1 F= -.87667483E+03 E0= -.87667483E+03  d E =-.132506E-08
   1 F= -.87673096E+03 E0= -.87673096E+03  d E =-.816089E-13
   1 F= -.87679190E+03 E0= -.87679190E+03  d E =-.111990E-19
   1 F= -.87686682E+03 E0= -.87686682E+03  d E =-.787526E-13
   1 F= -.87691787E+03 E0= -.87691787E+03  d E =-.249999E-23
   1 F= -.87696865E+03 E0= -.87696865E+03  d E =-.216373E-25
   1 F= -.87693680E+03 E0= -.87693680E+03  d E =-.165030E-31
   1 F= -.87702211E+03 E0= -.87702211E+03  d E =-.187968E-31
   1 F= -.87703885E+03 E0= -.87703885E+03  d E =-.151263E-13
   1 F= -.87702832E+03 E0= -.87702832E+03  d E =-.216478E-12
   1 F= -.87704763E+03 E0= -.87704763E+03  d E =-.466998E-13
   1 F= -.87703249E+03 E0= -.87703249E+03  d E =-.325130E-11
   1 F= -.87706536E+03 E0= -.87706536E+03  d E =-.420721E-13
   1 F= -.87703564E+03 E0= -.87703564E+03  d E =-.513490E-11
   1 F= -.87707844E+03 E0= -.87707844E+03  d E =-.168012E-13
   1 F= -.87707894E+03 E0= -.87707894E+03  d E =-.773596E-37
   1 F= -.87708039E+03 E0= -.87708039E+03  d E =-.252401E-37
   1 F= -.87707787E+03 E0= -.87707787E+03  d E =-.351647E-15
   1 F= -.87708244E+03 E0= -.87708244E+03  d E =-.222153E-37
   1 F= -.87708092E+03 E0= -.87708092E+03  d E =-.432637E-39
   1 F= -.87708439E+03 E0= -.87708439E+03  d E =-.642510E-39
   1 F= -.87708362E+03 E0= -.87708362E+03  d E =-.281430E-11

       N       E                     dE             d eps       ncg     rms          rms(c)
...
DAV:   7    -0.877084228692E+03    0.17941E-02   -0.23610E-02  1232   0.702E-01    0.343E-01
DAV:   8    -0.877083885527E+03    0.34316E-03   -0.13044E-02  1212   0.438E-01    0.214E-01
DAV:   9    -0.877083909202E+03   -0.23675E-04   -0.72005E-03  1152   0.326E-01    0.179E-01
DAV:  10    -0.877083712279E+03    0.19692E-03   -0.33381E-03   912   0.216E-01    0.110E-01
DAV:  11    -0.877083600443E+03    0.11184E-03   -0.18841E-03   776   0.152E-01    0.569E-02
DAV:  12    -0.877083616781E+03   -0.16338E-04   -0.41407E-04   424   0.111E-01
   1 F= -.87708362E+03 E0= -.87708362E+03  d E =-.281430E-11

  free  energy   TOTEN  =      -877.08361678 eV
  energy  without entropy=     -877.08361678  energy(sigma->0) =     -877.08361678
```

It has 2 electrons more than the nominal charges would give. It started from the perfect crystal's positions, slightly shaken. In 32 steps F fell by 0.94 eV, E0 ended at −877.0836 eV, and the largest force ended at 0.151 eV/Å. Its electrons are even in number, and this run had no unpaired spins. The relaxation and the second sampling of k took 122 min of wall time on 16 CPU cores.

Its atoms are H 1, O 2 to 55, Cr 56 to 70 and La 71 to 76. These are the relaxed atoms nearest to the defect, and any others that moved far.

| Atom | From the defect (Å) | Offset x, y, z (Å) | Moved (Å) |
|---|---|---|---|
| H1 (the defect's) | 0.00 | 0.00 0.00 0.00 |  |
| La74 | 2.25 | 1.81 −1.30 −0.34 | 0.23 |
| O20 | 2.31 | 0.07 −0.76 −2.18 | 0.37 |
| O50 | 2.46 | 1.24 −0.51 2.06 | 0.38 |
| O31 | 2.62 | −0.13 −2.60 0.24 | 0.04 |
| Cr63 | 2.75 | −1.53 −0.63 −2.19 | 0.10 |
| O37 | 2.84 | 2.50 1.00 −0.90 | 0.09 |
| O33 | 2.87 | −2.09 0.98 −1.70 | 0.08 |
| O40 | 3.05 | 1.14 2.27 1.70 | 0.13 |
| O28 | 3.11 | −2.24 −1.75 −1.26 | 0.12 |
| O34 | 3.22 | 0.07 2.61 −1.88 | 0.06 |
| Cr70 | 3.25 | 1.55 0.99 2.68 | 0.18 |
| O38 | 3.57 | −1.92 −0.59 2.96 | 0.07 |
| Cr61 | 3.67 | −1.54 2.57 −2.12 | 0.03 |

VASP's levels round the last filled one were these, in eV.

```
 k-point     1 :       0.2300   -0.2300   -0.2500
  band No.  band energies     occupation
    296       0.5310      2.00000
    297       0.5393      2.00000
    298       0.5475      2.00000
    299       0.5646      2.00000
    300       0.5881      2.00000
    301       2.7409      2.00000
    302       3.1266      0.00000
    303       3.2150      0.00000
    304       3.2659      0.00000
    305       3.3271      0.00000
    306       3.3662      0.00000
    307       3.4404      0.00000
```

The mean potential at the atoms differs from the perfect cell's so that −0.035 eV is added to each, and the perfect cell's highest filled level, 0.570 eV, is taken away. The shares are from VASP's projections on the atoms.

| Band | Level (eV) | Filling | Atoms spanned | Largest shares |
|---|---|---|---|---|
| 301 | 2.14 | 1.00 | 5.7 | H1 37%, La74 15%, Cr63 8% |
| 302 | 2.52 | 0.00 | 19.8 | Cr58 11%, Cr56 8%, Cr62 8% |

VASP's potentials at the atoms were these, in eV.

```
       1 -32.6855       2 -76.9321       3 -76.8490       4 -76.5267       5 -76.9683
       6 -76.8874       7 -76.9220       8 -76.8765       9 -76.6015      10 -77.0347
      11 -76.9338      12 -77.0007      13 -76.8790      14 -76.5339      15 -77.3458
      16 -76.8557      17 -76.8135      18 -77.2654      19 -76.6244      20 -76.8529
      21 -76.8586      22 -76.4607      23 -76.6202      24 -76.7656      25 -76.9324
      26 -76.8488      27 -76.5325      28 -76.7038      29 -76.9112      30 -76.8514
      31 -76.9683      32 -76.4828      33 -77.1259      34 -76.7010      35 -76.8883
      36 -77.2534      37 -76.5431      38 -76.8744      39 -76.9024      40 -76.4071
      41 -76.8873      42 -76.8157      43 -76.8703      44 -76.8172      45 -76.4746
      46 -76.9671      47 -76.9392      48 -76.9342      49 -76.9597      50 -76.5117
      51 -77.2516      52 -76.7842      53 -76.8979      54 -77.2794      55 -76.5341
      56-161.6793      57-161.6482      58-161.7704      59-161.6983      60-161.3236
      61-161.5362      62-161.7066      63-161.4308      64-161.6540      65-161.2366
      66-161.6046      67-161.6995      68-161.7014      69-161.5722      70-161.1682
      71-106.1634      72-106.1250      73-106.1434      74-105.7613      75-106.1152
      76-106.1605
```

The point-charge model gives +0.204 eV for the images. Beyond 5.72 Å the 25 far atoms' potentials differ from the model's by −0.043 V, with a scatter of 0.030 V. So E_corr = 0.204 − (−1)(−0.043) = +0.162 eV.

E_defect − E_perfect = −877.0836 − (−879.3450) = 2.261 eV.

With the second sampling of k the same atoms gave this.

```
   1 F= -.87703856E+03 E0= -.87703856E+03  d E =-.223664E-26
```

There the difference is −877.0386 − (−879.2980) = 2.259 eV. The error bar is √(0.002² + 0.030² + 0.006²), which is rounded to 0.03 eV.

Against the pure elements, with E_F = 0, E_f = 2.261 + (0.162) − (−3.410) + (−1)(−0.074) = 5.91 ± 0.03 eV. It becomes 5.91 − (−1.62) = 7.53 eV when O-rich and 5.91 − (−1.55) = 7.46 eV when O-poor.

##### Charge −1, another start

VASP printed this energy after each step of the relaxation, in eV, and then these last iterations.

```
   1 F= -.87887960E+03 E0= -.87887959E+03  d E =-.246653E-04  mag=     1.9984
   1 F= -.87880355E+03 E0= -.87880355E+03  d E =-.858159E-06  mag=    -0.0000
   1 F= -.87949391E+03 E0= -.87949391E+03  d E =-.168054E-06  mag=    -0.0181
   1 F= -.87932402E+03 E0= -.87932402E+03  d E =-.134954E-08  mag=    -0.0009
   1 F= -.87989642E+03 E0= -.87989642E+03  d E =-.395088E-06  mag=     0.0003
   1 F= -.87982499E+03 E0= -.87982499E+03  d E =-.343994E-06  mag=    -0.0006
   1 F= -.88002351E+03 E0= -.88002351E+03  d E =-.316408E-06  mag=    -0.0001
   1 F= -.87990981E+03 E0= -.87990981E+03  d E =-.233179E-07  mag=     0.0006
   1 F= -.88006433E+03 E0= -.88006433E+03  d E =-.214564E-06  mag=     0.0001
   1 F= -.88001361E+03 E0= -.88001361E+03  d E =-.205457E-06  mag=     0.0000
   1 F= -.88007451E+03 E0= -.88007451E+03  d E =-.164177E-06  mag=    -0.0000
   1 F= -.88006647E+03 E0= -.88006647E+03  d E =-.255692E-06  mag=     0.0000
   1 F= -.88007754E+03 E0= -.88007754E+03  d E =-.200079E-06  mag=    -0.0000
   1 F= -.88006455E+03 E0= -.88006455E+03  d E =-.180715E-06  mag=    -0.0000
   1 F= -.88008012E+03 E0= -.88008012E+03  d E =-.170966E-06  mag=    -0.0000
   1 F= -.88006358E+03 E0= -.88006358E+03  d E =-.273803E-06  mag=    -0.0000
   1 F= -.88008158E+03 E0= -.88008158E+03  d E =-.199387E-06  mag=    -0.0000
   1 F= -.88006450E+03 E0= -.88006450E+03  d E =-.178912E-06  mag=    -0.0000
   1 F= -.88008255E+03 E0= -.88008255E+03  d E =-.210694E-06  mag=    -0.0000
   1 F= -.88007183E+03 E0= -.88007183E+03  d E =-.180170E-06  mag=    -0.0000

       N       E                     dE             d eps       ncg     rms          rms(c)
...
DAV:   9    -0.880072509363E+03   -0.17395E-03   -0.25906E-02  2448   0.554E-01    0.376E-01
DAV:  10    -0.880072022206E+03    0.48716E-03   -0.10909E-02  2376   0.475E-01    0.248E-01
DAV:  11    -0.880071823956E+03    0.19825E-03   -0.36536E-03  1832   0.244E-01    0.168E-01
DAV:  12    -0.880071930350E+03   -0.10639E-03   -0.34173E-03  1576   0.190E-01    0.113E-01
DAV:  13    -0.880071844647E+03    0.85703E-04   -0.35406E-03  1672   0.168E-01    0.720E-02
DAV:  14    -0.880071833024E+03    0.11624E-04   -0.12079E-03  1104   0.136E-01
   1 F= -.88007183E+03 E0= -.88007183E+03  d E =-.180170E-06  mag=    -0.0000

  free  energy   TOTEN  =      -880.07183302 eV
  energy  without entropy=     -880.07183284  energy(sigma->0) =     -880.07183293
```

It started from PET-MAD's structure, with the bonds round one or two ions bent to hold the extra charge, slightly shaken. In 20 steps F fell by 1.19 eV, E0 ended at −880.0718 eV, and the largest force ended at 0.399 eV/Å. The cell's moment is 0.00 μB. The relaxation and the second sampling of k took 129 min of wall time on 16 CPU cores.

Its atoms are H 1, O 2 to 55, Cr 56 to 70 and La 71 to 76. These are the relaxed atoms nearest to the defect, and any others that moved far or hold much spin, with the moments that VASP found in their spheres.

| Atom | From the defect (Å) | Offset x, y, z (Å) | Moved (Å) | Moment (μB) |
|---|---|---|---|---|
| H1 (the defect's) | 0.00 | 0.00 0.00 0.00 |  | 0.01 |
| O40 | 0.98 | 0.98 −0.05 −0.04 | 0.37 | 0.01 |
| O52 | 2.07 | −1.66 0.25 1.21 | 0.17 | 0.01 |
| Cr70 | 2.41 | 1.67 −1.48 0.92 | 0.09 | 0.90 |
| O29 | 2.59 | 0.06 2.20 −1.38 | 0.04 | 0.01 |
| O55 | 2.73 | 0.59 −1.36 2.29 | 0.12 | 0.06 |
| La75 | 2.99 | 0.20 0.99 2.82 | 0.06 | 0.01 |
| O53 | 3.02 | −0.31 2.77 1.16 | 0.07 | 0.00 |
| La73 | 3.17 | 2.15 1.06 −2.08 | 0.11 | 0.00 |
| Cr67 | 3.28 | −0.70 3.18 −0.36 | 0.02 | −0.07 |
| O50 | 3.29 | 1.34 −2.99 0.27 | 0.22 | −0.02 |
| O34 | 3.45 | 0.21 0.23 −3.44 | 0.06 | 0.00 |
| Cr66 | 3.46 | −3.29 0.22 1.04 | 0.09 | −0.18 |
| O45 | 3.62 | 3.11 −1.14 1.45 | 0.27 | −0.09 |
| Cr68 | 4.57 | −3.32 −2.97 1.03 | 0.06 | −0.13 |

VASP's levels round the last filled one were these, in eV.

```
 spin component 1
 k-point     1 :       0.2300   -0.2300   -0.2500
  band No.  band energies     occupation
    296       0.5486      1.00000
    297       0.5566      1.00000
    298       0.5747      1.00000
    299       0.5906      1.00000
    300       0.7200      1.00000
    301       2.6288      1.00000
    302       3.2861      0.00000
    303       3.3414      0.00000
    304       3.4010      0.00000
    305       3.4486      0.00000
    306       3.4926      0.00000
    307       3.5252      0.00000
 spin component 2
 k-point     1 :       0.2300   -0.2300   -0.2500
  band No.  band energies     occupation
    296       0.5553      1.00000
    297       0.5628      1.00000
    298       0.5819      1.00000
    299       0.5967      1.00000
    300       0.7217      1.00000
    301       3.0653      1.00000
    302       3.1982      0.00000
    303       3.2651      0.00000
    304       3.3188      0.00000
    305       3.3535      0.00000
    306       3.4480      0.00000
    307       3.4716      0.00000
```

The mean potential at the atoms differs from the perfect cell's so that −0.123 eV is added to each, and the perfect cell's highest filled level, 0.570 eV, is taken away. The shares are from VASP's projections on the atoms.

| Spin | Band | Level (eV) | Filling | Atoms spanned | Largest shares |
|---|---|---|---|---|---|
| up | 301 | 1.94 | 1.00 | 2.3 | Cr70 64%, O55 14%, O50 6% |
| up | 302 | 2.59 | 0.00 | 19 | Cr61 9%, Cr63 9%, Cr58 8% |
| down | 301 | 2.37 | 1.00 | 19.5 | Cr66 12%, Cr68 9%, Cr64 7% |
| down | 302 | 2.51 | 0.00 | 22 | Cr61 7%, Cr66 7%, Cr63 7% |

The orbital that holds the electron, or part of it, spans 19.5 atoms and lies near the conduction band's edge, so the electron has gone to the band. Another start for this charge left no carrier in a band, and that one counts as the defect's own state. Its cell's energy is 2.99 eV higher than this, so in this functional it is only metastable.

##### Its transition levels

Its lowest states cross where E_F = (−0.42 − (−3.12))/1 = 2.71 eV, from +1 to 0.

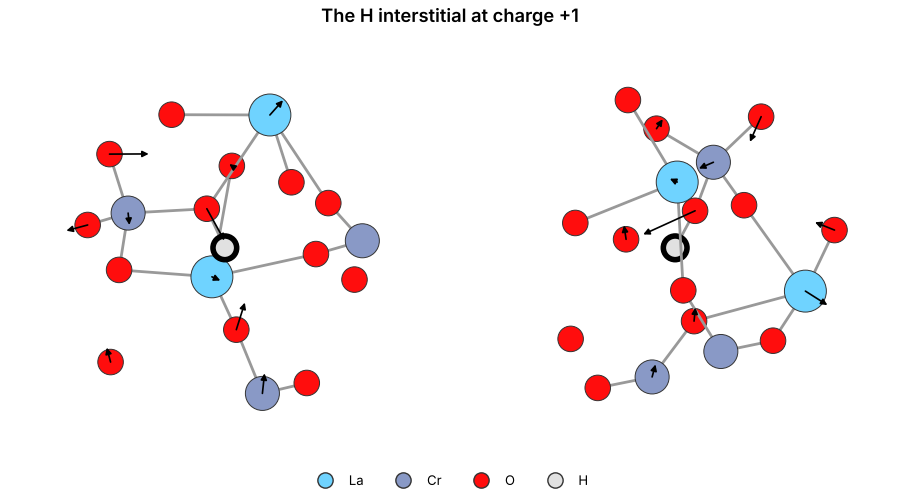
The relaxed atoms within 3.8 Å of the H interstitial at charge +1, in two views. The defect's own atom has a thick black ring. An arrow starts at an atom's new place and shows the move that brought it there, 3 times enlarged, where that is over 0.1 Å.

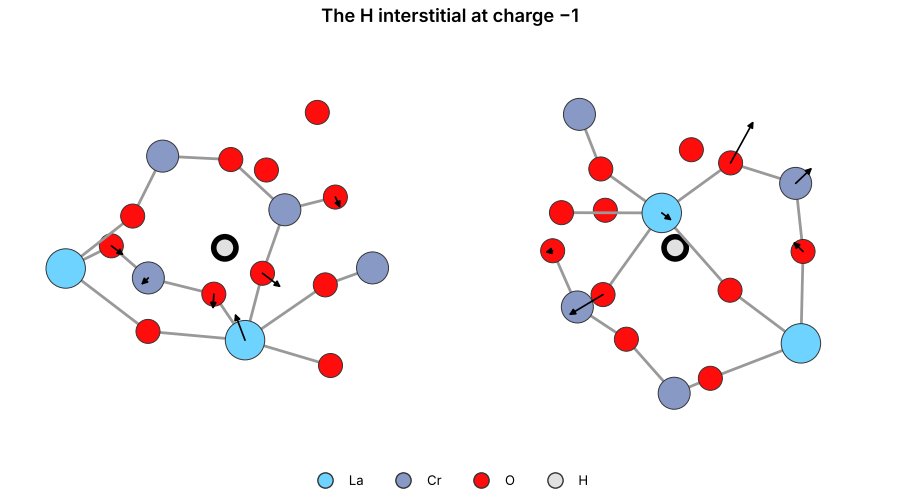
The relaxed atoms within 4.1 Å of the H interstitial at charge −1, in two views. The defect's own atom has a thick black ring. An arrow starts at an atom's new place and shows the move that brought it there, 3 times enlarged, where that is over 0.1 Å.

### All the dopants' energies

| Dopant | Charge | O-rich (eV) | O-poor (eV) | Error bar (eV) |
|---|---|---|---|---|
| Ca-on-La substitute | +1 | −1.13 | −0.88 | 0.11 |
| Ca-on-La substitute | 0 | −0.36 | −0.10 | 0.02 |
| Ca-on-La substitute | −1 | 0.68 | 0.93 | 0.04 |
| N-on-O substitute | +1 | 3.78 | 3.63 | 0.05 |
| N-on-O substitute | 0 | 4.55 | 4.40 | 0.02 |
| N-on-O substitute | −1 | 6.36 | 6.22 | 0.02 |
| F-on-O substitute | +1 | −1.25 | −1.27 | 0.04 |
| F-on-O substitute | 0 | 1.25 | 1.23 | 0.01 |
| Nb-on-Cr substitute | +1 | 0.96 | 0.96 | 0.12 |
| Nb-on-Cr substitute | 0 | 2.58 | 2.58 | 0.02 |
| Nb-on-Cr substitute | −1 | 3.92 | 3.92 | 0.05 |
| H interstitial | +1 | −1.50 | −1.57 | 0.06 |
| H interstitial | 0 | 1.20 | 1.13 | 0.02 |
| H interstitial | −1 | 7.53 | 7.46 | 0.03 |

These are for a Fermi level at the valence band's top. A value that stays negative at the crystal's own Fermi level means that the dopant would alloy with it, or form a compound that wasn't counted.

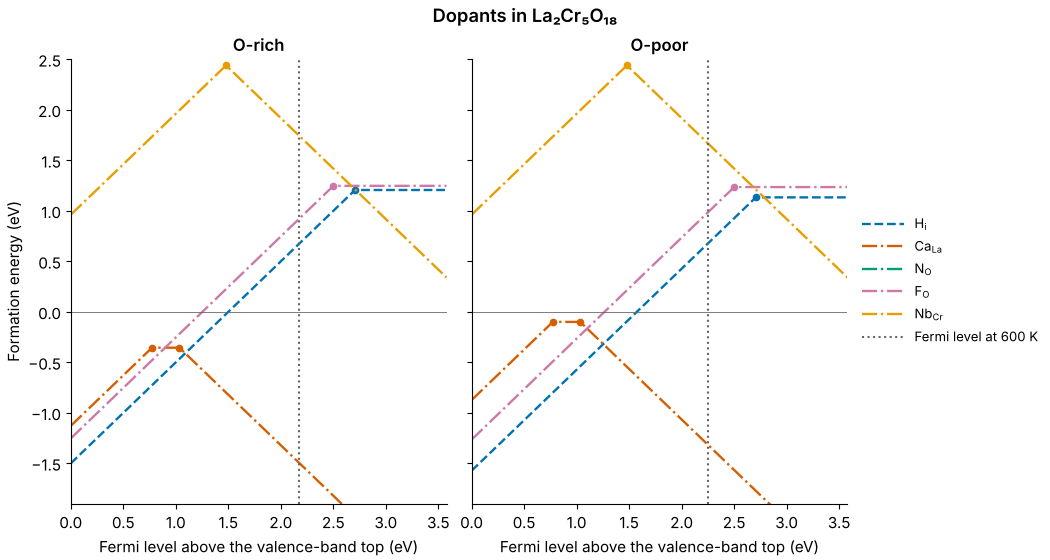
Each dopant's formation energy against the Fermi level, in the lowest of the charge states that gave an energy, under O-rich and O-poor conditions. A line's slope is the charge, and a dot is a transition level. Each dopant is as rich as its element and the binaries that were calculated allow, and its subscript is the site that it takes, or i between the sites. The dotted line is the Fermi level at which the undoped crystal is neutral at 600 K. Lines above 2.5 eV or below −1.9 eV are cut off.

| Dopant | Transition levels (eV above the valence band's top) |
|---|---|
| Ca-on-La substitute | (+1/0) at 0.77 ± 0.11; (0/−1) at 1.03 ± 0.04; at +1 a hole is mainly on a host O |
| N-on-O substitute | (+1/0) at 0.77 ± 0.05; (0/−1) at 1.82 ± 0.03 |
| F-on-O substitute | (+1/0) at 2.50 ± 0.04; at 0 the electron is mainly on a host Cr |
| Nb-on-Cr substitute | (+1/−1) at 1.48 ± 0.06 |
| H interstitial | (+1/0) at 2.71 ± 0.06; at 0 the electron is mainly on a host Cr |

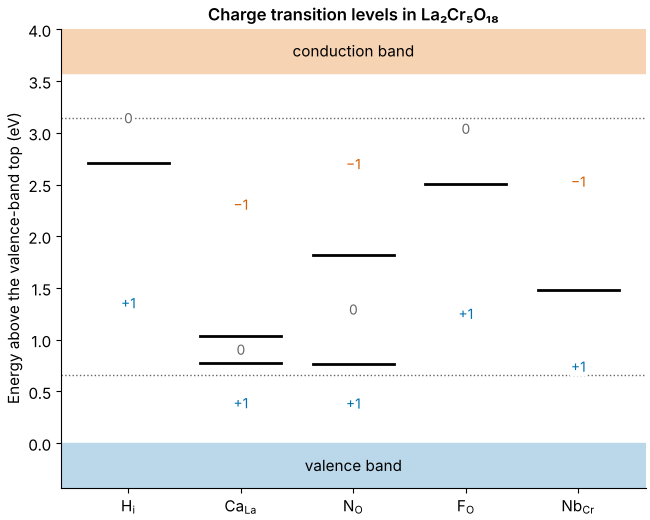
Each dopant's transition levels in the gap, as black bars, with the charge that it takes for a Fermi level between them. Only some charges were tried, so a level can be missing, most of all for a dear defect. One without a bar keeps one of those charges across the gap, and a range too narrow for a label has none. The band edges are HSE06's, and the dotted lines are those of r²SCAN+rVV10.

### What doping would give

For each dopant the neutrality of the crystal was solved again, with 1.0×10¹⁸ of its atoms per cm³ put in whether or not they would dissolve. The native defects reach equilibrium with them at 600 K, and all are then frozen and cooled to 300 K. Where native defects are cheap they take up a dopant's charge, and the carriers stay near the undoped crystal's, which has under 1 holes and 4.6×10⁶ electrons per cm³ when O-rich and under 1 holes and 3.5×10⁷ electrons per cm³ when O-poor.

| Dopant | Condition | Fermi level at 600 K (eV) | Commonest native defect (cm⁻³) | Fermi level at 300 K (eV) | Free holes (cm⁻³) | Free electrons (cm⁻³) | Self-trapped carriers (cm⁻³) | The sought free carrier, middle 68% of 150 draws from the error bars |
|---|---|---|---|---|---|---|---|---|
| Ca-on-La substitute | O-rich | 1.52 | O vacancy, 5.0×10¹⁷ | 1.71 | under 1 | under 1 | under 1 | holes, under 1 to 6.7×10⁰ |
| Ca-on-La substitute | O-poor | 1.59 | O vacancy, 5.0×10¹⁷ | 1.75 | under 1 | under 1 | under 1 | holes, under 1 |
| N-on-O substitute | O-rich | 1.62 | O vacancy, 1.1×10¹⁶ | 1.72 | under 1 | under 1 | under 1 | holes, under 1 |
| N-on-O substitute | O-poor | 1.67 | O vacancy, 2.7×10¹⁶ | 1.74 | under 1 | under 1 | under 1 | holes, under 1 |
| F-on-O substitute | O-rich | 2.84 | La vacancy, 3.4×10¹⁴ | 2.68 | under 1 | 1.1×10⁵ | under 1 | electrons, 5.8×10³ to 6.4×10⁵ |
| F-on-O substitute | O-poor | 2.88 | O interstitial, 6.9×10¹² | 2.82 | under 1 | 2.6×10⁷ | under 1 | electrons, 6.4×10⁴ to 2.9×10⁸ |
| Nb-on-Cr substitute | O-rich | 1.53 | O vacancy, 3.6×10¹⁷ | 1.50 | under 1 | under 1 | under 1 | holes, under 1 |
| Nb-on-Cr substitute | O-poor | 1.59 | O vacancy, 4.8×10¹⁷ | 1.53 | under 1 | under 1 | under 1 | holes, under 1 |
| H interstitial | O-rich | 2.90 | La vacancy, 7.7×10¹⁵ | 2.80 | under 1 | 1.4×10⁷ | under 1 | electrons, 6.9×10⁵ to 9.0×10⁷ |
| H interstitial | O-poor | 2.98 | La vacancy, 3.8×10¹⁴ | 2.88 | under 1 | 2.8×10⁸ | under 1 | electrons, 6.5×10⁶ to 3.9×10⁹ |

### Limits

Each dopant was tried on one site, from one start for each charge, or from two spin states for a second carrier on an anion or in a d shell, and all of hydrogen's charges started from its neutral structure, and −1 was also started in the void furthest from the anions, where it may have bonded to a cation. One that would rather sit elsewhere, or pair with a native defect, could compensate itself, and that wasn't tested. The error bars leave out the cell's size and the functional.
